# Simulated properties of Be6Si2SeCl24, polymorph F1

The nominal charges in Be6Si2SeCl24 are Be +2, Si +4, Se +4 and Cl -1. A structure search gave the polymorphs and their orderings their names. “The learned potential” is the interatomic potential of that search. Our DFT code, like VASP, is a plane-wave DFT code. These logs supplement a report on the compound, whose other calculations supply the inputs that aren't derived here.

F1-1, one ordering of polymorph F1, as relaxed in r²SCAN+rVV10 with no U, in fractional coordinates:
P1; a 6.018, b 11.710, c 11.959, α 73.1, β 76.9, γ 79.3
Be 0.246 0.962 0.049
Be 0.729 0.440 0.563
Be 0.561 0.611 0.393
Be 0.719 0.115 0.011
Be 0.919 0.260 0.722
Be 0.402 0.781 0.222
Si 0.222 0.469 0.039
Si 0.881 0.799 0.707
Se 0.271 0.130 0.342
Cl 0.953 0.965 0.992
Cl 0.777 0.458 0.382
Cl 0.065 0.322 0.139
Cl 0.413 0.105 0.964
Cl 0.007 0.617 0.064
Cl 0.681 0.126 0.178
Cl 0.518 0.464 0.092
Cl 0.181 0.935 0.234
Cl 0.272 0.629 0.324
Cl 0.132 0.127 0.692
Cl 0.432 0.982 0.462
Cl 0.689 0.765 0.289
Cl 0.921 0.132 0.440
Cl 0.943 0.796 0.534
Cl 0.366 0.277 0.388
Cl 0.506 0.595 0.568
Cl 0.608 0.286 0.660
Cl 0.451 0.802 0.045
Cl 0.738 0.650 0.807
Cl 0.018 0.430 0.624
Cl 0.662 0.947 0.728
Cl 0.281 0.463 0.868
Cl 0.181 0.799 0.755
Cl 0.836 0.267 0.899
Be has 4 Cl at 1.90–2.11 Å; Si has 4 Cl at 2.01–2.05 Å; Se has 3 Cl at 2.14–2.17 Å.
By those neighbours, the Be polyhedra share corners and edges with one another and form sheets; no two Si share an anion; no two Se share an anion. All the bonds between cations and anions together form isolated groups and sheets.

A calculation below may use another cell or other axes, or relax the structure again.

## Charges and bonding of Be6Si2SeCl24 in polymorph F1

Values are for ordering F1-1 (P1) alone. It stands for 100% of this polymorph's weight at 300 K, which includes any orderings that have no DFT of their own.

Bader's analysis divides space at the surfaces across which the electron density has no gradient, so that each nucleus has a basin. The basins were found in the density of all electrons, rebuilt from the projector-augmented waves, with the weights of Yu and Trinkle in critic2. The smooth valence density was then added up in them, since a grid can't resolve the cusps at the nuclei.

The cell has 33 atoms, and these vectors in Å, which fix the axes x, y and z and all fractional coordinates: a₁ = (6.0177, -0.0079, -0.0009); a₂ = (2.1883, 11.5037, -0.0053); a₃ = (2.7132, 3.0184, 11.2497). The density is that of r²SCAN+rVV10 in VASP at 600 eV, on a 3×2×2 mesh of k-points, and is tabulated on a grid of 90×180×180 points.

```
       N       E                     dE             d eps       ncg     rms          rms(c)
DAV:   1    -0.242376786990E+03   -0.24238E+03   -0.57165E+00  2296   0.916E+00    0.476E+00
DAV:   2    -0.242354396517E+03    0.22390E-01   -0.28581E-01  2448   0.157E+00    0.305E+00
DAV:   3    -0.242342865437E+03    0.11531E-01   -0.69412E-02  2384   0.954E-01    0.710E-01
DAV:   4    -0.242344979916E+03   -0.21145E-02   -0.29563E-02  2536   0.488E-01    0.296E-01
DAV:   5    -0.242344328793E+03    0.65112E-03   -0.21614E-03  2472   0.144E-01    0.204E-01
DAV:   6    -0.242344004335E+03    0.32446E-03   -0.95772E-04  2480   0.828E-02    0.782E-02
DAV:   7    -0.242343902039E+03    0.10230E-03   -0.31365E-04  2544   0.569E-02    0.491E-02
DAV:   8    -0.242343861078E+03    0.40961E-04   -0.12014E-04  2632   0.470E-02    0.292E-02
DAV:   9    -0.242343852286E+03    0.87921E-05   -0.11280E-04  2968   0.364E-02    0.142E-02
DAV:  10    -0.242343849289E+03    0.29962E-05   -0.21042E-05  1888   0.141E-02
   1 F= -.24234385E+03 E0= -.24234385E+03  d E =-.891762E-24
```

This is critic2's table, with the atoms in order of atomic number. Volumes are in bohr³, each of 0.14818 Å³. The last column has the valence electrons in each basin, and the columns cp, ncp and mult, which label the sites, aren't used. Nor are Pop and Lap, the sums of the whole density and its Laplacian, which the cusps spoil.

```
* Integrated atomic properties
# Integrable properties 1 to 4
# Id   cp   ncp   Name  Z   mult     Volume            Pop             Lap          electrons
  1    1    1      Be   4   --   1.30049430E+01  2.29057333E+00 -7.05924928E-03  2.96544284E-01
  2    2    2      Be   4   --   1.26189359E+01  2.28638540E+00  1.82126498E-01  2.98361691E-01
  3    3    3      Be   4   --   1.25521633E+01  2.28608280E+00 -1.02903432E-01  2.97845302E-01
  4    4    4      Be   4   --   1.30351001E+01  2.28625342E+00 -6.61246458E-01  2.96253530E-01
  5    5    5      Be   4   --   1.28629507E+01  2.28853651E+00  2.42590434E-02  2.97524124E-01
  6    6    6      Be   4   --   1.25905665E+01  2.28707321E+00 -7.58598820E-02  2.97827118E-01
  7    7    7      Si   14  --   3.15366519E+01  1.11615619E+01  2.09129709E+00  1.09739933E+00
  8    8    8      Si   14  --   3.14692439E+01  1.09976422E+01  1.32134806E+00  1.09655440E+00
  9    9    9      Cl   17  --   2.08198546E+02  1.74938890E+01  8.53353578E-03  7.85122221E+00
  10   10   10     Cl   17  --   2.11140436E+02  1.76649243E+01 -1.51191163E-01  7.84973458E+00
  11   11   11     Cl   17  --   2.00615818E+02  1.92330305E+01  1.32543012E+00  7.71247475E+00
  12   12   12     Cl   17  --   2.10299553E+02  1.77351793E+01 -3.85606624E-01  7.85711430E+00
  13   13   13     Cl   17  --   2.14486179E+02  1.73481016E+01 -6.40685709E-03  7.71974437E+00
  14   14   14     Cl   17  --   2.04253373E+02  1.79802363E+01  8.24430213E-01  7.73455637E+00
  15   15   15     Cl   17  --   2.11762738E+02  1.72315856E+01 -6.91244851E-01  7.72503543E+00
  16   16   16     Cl   17  --   1.96642127E+02  1.75218147E+01  2.02864808E-01  7.82801061E+00
  17   17   17     Cl   17  --   2.12734260E+02  1.75500523E+01  2.14825541E-01  7.85146175E+00
  18   18   18     Cl   17  --   2.21868265E+02  1.77220530E+01  9.65323394E-01  7.83667704E+00
  19   19   19     Cl   17  --   1.94033576E+02  1.79324297E+01  2.04651072E-01  7.20349939E+00
  20   20   20     Cl   17  --   2.10319748E+02  1.85732330E+01  3.32118538E-01  7.85210405E+00
  21   21   21     Cl   17  --   1.91757318E+02  1.77743049E+01 -8.53619158E-01  7.24496209E+00
  22   22   22     Cl   17  --   2.16970938E+02  1.85442557E+01 -1.97055512E+00  7.73097426E+00
  23   23   23     Cl   17  --   1.96154371E+02  1.73221224E+01  5.22167069E-02  7.20729598E+00
  24   24   24     Cl   17  --   2.11846310E+02  1.75550314E+01  2.72713498E-01  7.85220368E+00
  25   25   25     Cl   17  --   2.09203489E+02  1.75365331E+01 -6.16081787E-01  7.85242248E+00
  26   26   26     Cl   17  --   2.10091685E+02  1.75290670E+01 -2.16052386E-01  7.84631004E+00
  27   27   27     Cl   17  --   2.14522071E+02  1.75649586E+01  4.66577445E-01  7.72559290E+00
  28   28   28     Cl   17  --   2.16142892E+02  1.74417693E+01 -2.31039011E-01  7.85402830E+00
  29   29   29     Cl   17  --   2.12597671E+02  1.73658228E+01  1.59614848E-01  7.71578550E+00
  30   30   30     Cl   17  --   2.14230231E+02  1.72950826E+01 -1.56694786E+00  7.71393044E+00
  31   31   31     Cl   17  --   2.15779669E+02  1.80172061E+01  1.19118751E-02  7.72514069E+00
  32   32   32     Cl   17  --   2.07151838E+02  1.82901027E+01 -1.01385431E+00  7.85605177E+00
  33   33   33     Se   34  --   1.05030100E+02  3.10980546E+01 -1.10574130E-01  4.67535786E+00
------------------------------------------------------------------------------------------------
  Sum                            5.25750376E+03  4.93204949E+02 -3.19423654E-12  1.94000001E+02
```

critic2 took 10.8 s, reading the grids included, with 16 threads (AMD EPYC).

The basins hold 194.000 of the cell's 194 valence electrons, and fill 779.08 of its 779.08 Å³. An atom's charge is the valence count that the calculation gives it, less the electrons N in its basin. Its radius is that of a sphere of the basin's volume.

| Site | Atoms | Fractional position | Valence | N | Charge (e) | Volume (Å³) | Radius (Å) |
| --- | --- | --- | --- | --- | --- | --- | --- |
| Be1 | 1 | 0.246 0.962 0.049 | 2 | 0.296 | +1.704 | 1.93 | 0.77 |
| Be2 | 1 | 0.729 0.440 0.563 | 2 | 0.298 | +1.702 | 1.87 | 0.76 |
| Be3 | 1 | 0.561 0.611 0.393 | 2 | 0.298 | +1.702 | 1.86 | 0.76 |
| Be4 | 1 | 0.720 0.115 0.011 | 2 | 0.296 | +1.704 | 1.93 | 0.77 |
| Be5 | 1 | 0.919 0.260 0.722 | 2 | 0.297 | +1.703 | 1.91 | 0.77 |
| Be6 | 1 | 0.402 0.781 0.222 | 2 | 0.298 | +1.702 | 1.87 | 0.76 |
| Si1 | 1 | 0.222 0.469 0.039 | 4 | 1.097 | +2.903 | 4.67 | 1.04 |
| Si2 | 1 | 0.881 0.799 0.707 | 4 | 1.097 | +2.903 | 4.66 | 1.04 |
| Se | 1 | 0.271 0.130 0.342 | 6 | 4.675 | +1.325 | 15.56 | 1.55 |
| Cl1 | 1 | 0.953 0.965 0.992 | 7 | 7.851 | -0.851 | 30.85 | 1.95 |
| Cl2 | 1 | 0.777 0.458 0.382 | 7 | 7.850 | -0.850 | 31.29 | 1.95 |
| Cl3 | 1 | 0.065 0.322 0.139 | 7 | 7.713 | -0.713 | 29.73 | 1.92 |
| Cl4 | 1 | 0.413 0.105 0.964 | 7 | 7.857 | -0.857 | 31.16 | 1.95 |
| Cl5 | 1 | 0.007 0.617 0.064 | 7 | 7.720 | -0.720 | 31.78 | 1.97 |
| Cl6 | 1 | 0.681 0.126 0.178 | 7 | 7.735 | -0.735 | 30.27 | 1.93 |
| Cl7 | 1 | 0.518 0.464 0.092 | 7 | 7.725 | -0.725 | 31.38 | 1.96 |
| Cl8 | 1 | 0.181 0.935 0.234 | 7 | 7.828 | -0.828 | 29.14 | 1.91 |
| Cl9 | 1 | 0.272 0.629 0.324 | 7 | 7.851 | -0.851 | 31.52 | 1.96 |
| Cl10 | 1 | 0.132 0.127 0.692 | 7 | 7.837 | -0.837 | 32.88 | 1.99 |
| Cl11 | 1 | 0.432 0.982 0.462 | 7 | 7.204 | -0.204 | 28.75 | 1.90 |
| Cl12 | 1 | 0.689 0.765 0.289 | 7 | 7.852 | -0.852 | 31.17 | 1.95 |
| Cl13 | 1 | 0.921 0.132 0.440 | 7 | 7.245 | -0.245 | 28.42 | 1.89 |
| Cl14 | 1 | 0.943 0.796 0.534 | 7 | 7.731 | -0.731 | 32.15 | 1.97 |
| Cl15 | 1 | 0.366 0.277 0.388 | 7 | 7.207 | -0.207 | 29.07 | 1.91 |
| Cl16 | 1 | 0.506 0.595 0.568 | 7 | 7.852 | -0.852 | 31.39 | 1.96 |
| Cl17 | 1 | 0.608 0.286 0.660 | 7 | 7.852 | -0.852 | 31.00 | 1.95 |
| Cl18 | 1 | 0.451 0.802 0.045 | 7 | 7.846 | -0.846 | 31.13 | 1.95 |
| Cl19 | 1 | 0.738 0.650 0.807 | 7 | 7.726 | -0.726 | 31.79 | 1.97 |
| Cl20 | 1 | 0.018 0.430 0.624 | 7 | 7.854 | -0.854 | 32.03 | 1.97 |
| Cl21 | 1 | 0.662 0.947 0.728 | 7 | 7.716 | -0.716 | 31.50 | 1.96 |
| Cl22 | 1 | 0.281 0.463 0.868 | 7 | 7.714 | -0.714 | 31.75 | 1.96 |
| Cl23 | 1 | 0.181 0.799 0.755 | 7 | 7.725 | -0.725 | 31.98 | 1.97 |
| Cl24 | 1 | 0.836 0.267 0.899 | 7 | 7.856 | -0.856 | 30.70 | 1.94 |

For an error bar the charges were found again in r²SCAN with lighter settings: 500 eV, a 2×1×1 mesh, a grid of 72×144×144 points and no rVV10.

```
* Integrated atomic properties
# Integrable properties 1 to 4
# Id   cp   ncp   Name  Z   mult     Volume            Pop             Lap          electrons
  1    1    1      Be   4   --   1.32241685E+01  2.28922104E+00  4.51343546E-03  3.01749271E-01
  2    2    2      Be   4   --   1.28328062E+01  2.28943776E+00 -3.80752022E-01  3.03759888E-01
  3    3    3      Be   4   --   1.27661361E+01  2.28907701E+00 -3.15260512E-01  3.03266008E-01
  4    4    4      Be   4   --   1.32532342E+01  2.28687889E+00 -8.43948328E-01  3.01451807E-01
  5    5    5      Be   4   --   1.30838506E+01  2.29299172E+00  5.73576027E-02  3.02920587E-01
  6    6    6      Be   4   --   1.28077252E+01  2.29472303E+00  5.55548810E-02  3.03321198E-01
  7    7    7      Si   14  --   3.20063264E+01  1.07779357E+01  1.17088022E+00  1.11259087E+00
  8    8    8      Si   14  --   3.19340394E+01  1.09962120E+01  1.29344526E+00  1.11162549E+00
  9    9    9      Cl   17  --   2.08094813E+02  1.78045534E+01  3.80412405E-01  7.84886601E+00
  10   10   10     Cl   17  --   2.11044113E+02  2.35022213E+01 -6.27176374E-01  7.84803776E+00
  11   11   11     Cl   17  --   2.00500158E+02  1.76188462E+01  1.74427386E+00  7.70889772E+00
  12   12   12     Cl   17  --   2.10198146E+02  1.79162617E+01  3.20525895E-01  7.85458678E+00
  13   13   13     Cl   17  --   2.14341926E+02  1.73364019E+01 -7.49824896E-01  7.71556129E+00
  14   14   14     Cl   17  --   2.04162631E+02  1.79275967E+01  8.22015903E-01  7.73280558E+00
  15   15   15     Cl   17  --   2.11615792E+02  1.75300160E+01 -2.06033025E+00  7.72099115E+00
  16   16   16     Cl   17  --   1.96540136E+02  1.75032122E+01 -8.30047002E-02  7.82493307E+00
  17   17   17     Cl   17  --   2.12612308E+02  1.69888206E+01  8.43094317E-01  7.84801065E+00
  18   18   18     Cl   17  --   2.21779321E+02  1.72161624E+01  4.50254317E-01  7.83582136E+00
  19   19   19     Cl   17  --   1.94058028E+02  1.66861542E+01 -1.41107405E-01  7.20354759E+00
  20   20   20     Cl   17  --   2.10175436E+02  1.71914073E+01  2.06116331E-01  7.84927257E+00
  21   21   21     Cl   17  --   1.91735601E+02  1.67425673E+01 -8.03786357E-01  7.24465718E+00
  22   22   22     Cl   17  --   2.16850077E+02  1.74288038E+01 -1.33990824E+00  7.72715149E+00
  23   23   23     Cl   17  --   1.96161643E+02  1.69907692E+01  2.05356134E+00  7.20679809E+00
  24   24   24     Cl   17  --   2.11755970E+02  1.73001068E+01 -3.20374719E-01  7.84960368E+00
  25   25   25     Cl   17  --   2.09128472E+02  1.86932728E+01 -1.68783750E+00  7.85037925E+00
  26   26   26     Cl   17  --   2.10000456E+02  1.69760103E+01  1.10598418E-01  7.84391097E+00
  27   27   27     Cl   17  --   2.14396589E+02  1.76845803E+01  7.38486442E-01  7.72178490E+00
  28   28   28     Cl   17  --   2.16071785E+02  1.84116974E+01 -5.37059714E-02  7.85220343E+00
  29   29   29     Cl   17  --   2.12462608E+02  1.72440063E+01 -1.69894232E-01  7.71185646E+00
  30   30   30     Cl   17  --   2.14114537E+02  1.79579476E+01 -2.80733613E-01  7.70965482E+00
  31   31   31     Cl   17  --   2.15669741E+02  1.85861572E+01 -1.19094545E-01  7.72137318E+00
  32   32   32     Cl   17  --   2.07082464E+02  1.71954265E+01 -2.62287899E-01  7.85380517E+00
  33   33   33     Se   34  --   1.05042719E+02  3.11852872E+01 -1.20630710E-02  4.67480302E+00
------------------------------------------------------------------------------------------------
  Sum                            5.25750376E+03  4.93134764E+02 -3.44868231E-12  1.93999998E+02
```

critic2 took 7.6 s, reading the grids included, with 16 threads (AMD EPYC).

Then they were found with those settings in the hybrid HSE06.

```
       N       E                     dE             d eps       ncg     rms          rms(c)
DAV:   1    -0.144195846233E+03   -0.14420E+03   -0.27878E+00   416   0.837E+00    0.339E+00
DAV:   2    -0.144220997375E+03   -0.25151E-01   -0.16933E-01   448   0.139E+00    0.335E+00
DAV:   3    -0.144215946671E+03    0.50507E-02   -0.10352E-02   496   0.370E-01    0.264E+00
DAV:   4    -0.144213113214E+03    0.28335E-02   -0.43646E-03   432   0.194E-01    0.202E+00
DAV:   5    -0.144211865245E+03    0.12480E-02   -0.17900E-03   368   0.127E-01    0.153E+00
DAV:   6    -0.144211276951E+03    0.58829E-03   -0.79224E-04   256   0.905E-02    0.116E+00
DAV:   7    -0.144211005029E+03    0.27192E-03   -0.47355E-04   256   0.748E-02    0.871E-01
DAV:   8    -0.144210877634E+03    0.12739E-03   -0.26322E-04   256   0.612E-02    0.657E-01
DAV:   9    -0.144210817870E+03    0.59764E-04   -0.18101E-04   248   0.504E-02    0.495E-01
DAV:  10    -0.144210789961E+03    0.27909E-04   -0.10786E-04   232   0.410E-02    0.372E-01
DAV:  11    -0.144210776698E+03    0.13264E-04   -0.71852E-05   232   0.335E-02    0.279E-01
DAV:  12    -0.144210770257E+03    0.64406E-05   -0.43750E-05   232   0.269E-02    0.209E-01
DAV:  13    -0.144210766786E+03    0.34714E-05   -0.28334E-05   224   0.220E-02    0.157E-01
DAV:  14    -0.144210764684E+03    0.21014E-05   -0.17728E-05   208   0.175E-02
   1 F= -.14421076E+03 E0= -.14421076E+03  d E =-.567300E-12
```

```
* Integrated atomic properties
# Integrable properties 1 to 4
# Id   cp   ncp   Name  Z   mult     Volume            Pop             Lap          electrons
  1    1    1      Be   4   --   1.36994820E+01  2.30584993E+00  1.45510259E-02  3.17946588E-01
  2    2    2      Be   4   --   1.32827603E+01  2.30587782E+00 -4.31544785E-01  3.19769726E-01
  3    3    3      Be   4   --   1.32122914E+01  2.30545456E+00 -3.17410508E-01  3.19255278E-01
  4    4    4      Be   4   --   1.37440615E+01  2.30400747E+00 -8.42392978E-01  3.18145299E-01
  5    5    5      Be   4   --   1.35457479E+01  2.30927609E+00  4.79257707E-02  3.18752868E-01
  6    6    6      Be   4   --   1.32563804E+01  2.31109745E+00  4.87477323E-02  3.19308152E-01
  7    7    7      Si   14  --   3.25063928E+01  1.08000489E+01  1.12353650E+00  1.13421937E+00
  8    8    8      Si   14  --   3.24406797E+01  1.10186682E+01  1.25245910E+00  1.13354717E+00
  9    9    9      Cl   17  --   2.07792909E+02  1.77967319E+01  3.82543550E-01  7.84023769E+00
  10   10   10     Cl   17  --   2.10814372E+02  2.34952676E+01 -5.41158372E-01  7.84149951E+00
  11   11   11     Cl   17  --   2.00508625E+02  1.76172527E+01  1.73690857E+00  7.70798806E+00
  12   12   12     Cl   17  --   2.09897997E+02  1.79081624E+01  3.03847501E-01  7.84541412E+00
  13   13   13     Cl   17  --   2.14304137E+02  1.73309908E+01 -7.73713787E-01  7.71065660E+00
  14   14   14     Cl   17  --   2.04430280E+02  1.79372586E+01  8.18116256E-01  7.74293717E+00
  15   15   15     Cl   17  --   2.11543318E+02  1.75243592E+01 -2.00735331E+00  7.71605062E+00
  16   16   16     Cl   17  --   1.96383053E+02  1.74997868E+01 -1.09078057E-01  7.82173078E+00
  17   17   17     Cl   17  --   2.12399798E+02  1.69812477E+01  8.44224344E-01  7.84065316E+00
  18   18   18     Cl   17  --   2.21567837E+02  1.72147730E+01  4.68272860E-01  7.83363395E+00
  19   19   19     Cl   17  --   1.94030447E+02  1.66858299E+01 -1.31595473E-01  7.20473197E+00
  20   20   20     Cl   17  --   2.09932542E+02  1.71833745E+01  1.98455906E-01  7.84150719E+00
  21   21   21     Cl   17  --   1.91800404E+02  1.67468413E+01 -7.89509246E-01  7.25015120E+00
  22   22   22     Cl   17  --   2.16860883E+02  1.74242178E+01 -1.33503716E+00  7.72329032E+00
  23   23   23     Cl   17  --   1.96187353E+02  1.69907989E+01  2.05723323E+00  7.20821616E+00
  24   24   24     Cl   17  --   2.11448647E+02  1.72920995E+01 -3.29477306E-01  7.84136072E+00
  25   25   25     Cl   17  --   2.08866895E+02  1.86867707E+01 -1.70080124E+00  7.84298548E+00
  26   26   26     Cl   17  --   2.09741631E+02  1.69683492E+01  9.80331964E-02  7.83599680E+00
  27   27   27     Cl   17  --   2.14288379E+02  1.76788216E+01  7.57767917E-01  7.71621634E+00
  28   28   28     Cl   17  --   2.15824973E+02  1.84047829E+01 -9.51410503E-02  7.84448679E+00
  29   29   29     Cl   17  --   2.12409057E+02  1.72392410E+01 -1.72795701E-01  7.70710799E+00
  30   30   30     Cl   17  --   2.14074728E+02  1.79526952E+01 -2.71069651E-01  7.70424497E+00
  31   31   31     Cl   17  --   2.15582127E+02  1.85807392E+01 -2.50142152E-02  7.71624770E+00
  32   32   32     Cl   17  --   2.06734228E+02  1.71877077E+01 -2.80799345E-01  7.84511932E+00
  33   33   33     Se   34  --   1.04391341E+02  3.11463029E+01  1.26872735E-03  4.63658924E+00
------------------------------------------------------------------------------------------------
  Sum                            5.25750376E+03  4.93134683E+02  2.76522013E-12  1.93999998E+02
```

The error bar is the root of the sum of the squares of the two changes in each element's mean. It covers the settings and the choice between these two functionals, and not the choice of how to divide space.

| Element | First run (e) | Lighter settings (e) | HSE06 (e) | ± |
| --- | --- | --- | --- | --- |
| Be | +1.703 | +1.697 | +1.681 | 0.017 |
| Si | +2.903 | +2.888 | +2.866 | 0.026 |
| Se | +1.325 | +1.325 | +1.363 | 0.038 |
| Cl | -0.723 | -0.720 | -0.716 | 0.005 |

Hirshfeld's rule divides space otherwise. It shares the density at each point among the atoms in proportion to their free, neutral densities, and usually gives smaller charges. Here it was applied to the smooth valence density of the first run.

```
* Integrated atomic properties
# Integrable properties 1 to 4
# Id   cp   ncp   Name  Z   mult     Volume            Pop             Lap          electrons
  1    1    1      Be   4   --   1.01829816E+02  3.85607741E+00  2.54961625E+00  1.86666877E+00
  2    2    2      Be   4   --   1.00382650E+02  3.86809879E+00  2.50970951E+00  1.88496361E+00
  3    3    3      Be   4   --   1.01655422E+02  3.86545234E+00  2.51240585E+00  1.88199483E+00
  4    4    4      Be   4   --   1.01954830E+02  3.86348347E+00  2.60824202E+00  1.87818292E+00
  5    5    5      Be   4   --   1.04475099E+02  3.87848093E+00  2.56845058E+00  1.89263855E+00
  6    6    6      Be   4   --   9.89881902E+01  3.86384012E+00  2.51385445E+00  1.87931414E+00
  7    7    7      Si   14  --   1.55794713E+02  1.37592321E+01  3.38286710E+00  3.70545303E+00
  8    8    8      Si   14  --   1.57956735E+02  1.36037340E+01  3.40241813E+00  3.71310629E+00
  9    9    9      Cl   17  --   1.63883511E+02  1.67107744E+01 -1.28388044E+00  7.06575015E+00
  10   10   10     Cl   17  --   1.69437141E+02  1.69034443E+01 -1.21817469E+00  7.08614838E+00
  11   11   11     Cl   17  --   1.70183818E+02  1.85888654E+01 -9.26373629E-01  7.06576201E+00
  12   12   12     Cl   17  --   1.63621402E+02  1.69438694E+01 -1.30789055E+00  7.06335890E+00
  13   13   13     Cl   17  --   1.82062907E+02  1.66898581E+01 -8.57076955E-01  7.05889287E+00
  14   14   14     Cl   17  --   1.68387563E+02  1.74422176E+01 -9.58224615E-01  7.19397441E+00
  15   15   15     Cl   17  --   1.80588315E+02  1.65745408E+01 -8.37524354E-01  7.06524371E+00
  16   16   16     Cl   17  --   1.56785609E+02  1.67677336E+01 -1.26752615E+00  7.07193208E+00
  17   17   17     Cl   17  --   1.69376435E+02  1.67675428E+01 -1.23679499E+00  7.06667006E+00
  18   18   18     Cl   17  --   1.82262624E+02  1.71551632E+01 -8.74225558E-01  7.26689542E+00
  19   19   19     Cl   17  --   1.84443872E+02  1.77098402E+01 -3.53345299E-01  6.97094819E+00
  20   20   20     Cl   17  --   1.68108505E+02  1.77914327E+01 -1.24596019E+00  7.06796545E+00
  21   21   21     Cl   17  --   1.80764387E+02  1.75497866E+01 -3.73588238E-01  7.01144005E+00
  22   22   22     Cl   17  --   1.83659785E+02  1.78985610E+01 -8.69242220E-01  7.08279623E+00
  23   23   23     Cl   17  --   1.85147802E+02  1.70951125E+01 -3.57981857E-01  6.97043557E+00
  24   24   24     Cl   17  --   1.69385029E+02  1.67761696E+01 -1.23023820E+00  7.07093804E+00
  25   25   25     Cl   17  --   1.68268271E+02  1.67689367E+01 -1.21129359E+00  7.08256412E+00
  26   26   26     Cl   17  --   1.68323058E+02  1.67481943E+01 -1.23381407E+00  7.06308667E+00
  27   27   27     Cl   17  --   1.83030396E+02  1.69132401E+01 -8.51921375E-01  7.07128016E+00
  28   28   28     Cl   17  --   1.71696965E+02  1.66770448E+01 -1.22349559E+00  7.08711906E+00
  29   29   29     Cl   17  --   1.81681760E+02  1.67106501E+01 -8.38438905E-01  7.05795129E+00
  30   30   30     Cl   17  --   1.82454312E+02  1.66308004E+01 -8.45771998E-01  7.04679196E+00
  31   31   31     Cl   17  --   1.83888331E+02  1.73631261E+01 -8.47195300E-01  7.06829697E+00
  32   32   32     Cl   17  --   1.63590313E+02  1.75217228E+01 -1.28519631E+00  7.08545210E+00
  33   33   33     Se   34  --   1.53434194E+02  3.19479226E+01  1.48761118E+00  5.55598460E+00
------------------------------------------------------------------------------------------------
  Sum                            5.25750376E+03  4.93204949E+02  4.24800195E-11  1.94000001E+02
```

critic2 took 12.1 s, reading the grids included, with 16 threads (AMD EPYC).

| Element | Valence | Mean N | Hirshfeld charge (e) | Bader charge (e) |
| --- | --- | --- | --- | --- |
| Be | 2 | 1.881 | +0.119 | +1.703 |
| Si | 4 | 3.709 | +0.291 | +2.903 |
| Se | 6 | 5.556 | +0.444 | +1.325 |
| Cl | 7 | 7.073 | -0.073 | -0.723 |

The nominal charges are oxidation states that were assumed with the composition, and not calculated, so they need not be this structure's. Against them the mean Bader charges are Be +1.70 for +2 (85%), Si +2.90 for +4 (73%), Se +1.32 for +4 (33%) and Cl -0.72 for -1 (72%).

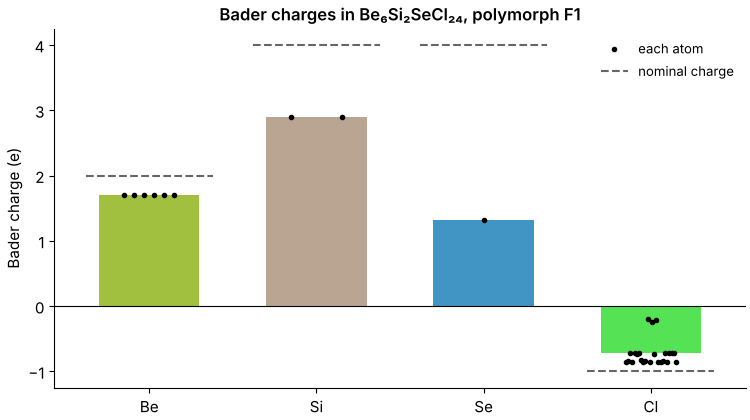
The Bader charge of each atom (dots) and each element's mean (bars), with the assumed nominal charges (dashed).

Neighbours are pairs with no third atom in the sphere that they span, and within 1.2 times either atom's nearest distance, with each distance scaled by the two covalent radii. A contact with under a fifth of the density of the densest one between the same elements is left out, as is one whose line dips twice. Along each pair's straight line the density of all electrons was interpolated, and its least value found. That lies close to the bond critical point of an unbent bond. It is low where closed shells touch, and higher where electrons are shared. Its place divides the distance into two radii.

| Pair | Distance (Å) | In the cell | Least density (e/Å³) | First radius (Å) | Second radius (Å) |
| --- | --- | --- | --- | --- | --- |
| Se–Cl11 | 2.140 | 1 | 0.919 | 1.03 | 1.11 |
| Se–Cl15 | 2.144 | 1 | 0.911 | 1.03 | 1.11 |
| Se–Cl13 | 2.171 | 1 | 0.862 | 1.04 | 1.13 |
| Si1–Cl22 | 2.008 | 1 | 0.792 | 0.74 | 1.27 |
| Si1–Cl7 | 2.014 | 1 | 0.781 | 0.75 | 1.27 |
| Si2–Cl23 | 2.016 | 1 | 0.778 | 0.75 | 1.27 |
| Si1–Cl5 | 2.017 | 1 | 0.777 | 0.75 | 1.27 |
| Si2–Cl21 | 2.018 | 1 | 0.779 | 0.75 | 1.27 |
| Si2–Cl19 | 2.021 | 1 | 0.770 | 0.75 | 1.27 |
| Si2–Cl14 | 2.032 | 1 | 0.752 | 0.75 | 1.28 |
| Si1–Cl3 | 2.047 | 1 | 0.730 | 0.76 | 1.29 |
| Be5–Cl10 | 1.899 | 1 | 0.526 | 0.59 | 1.31 |
| Be2–Cl17 | 1.997 | 1 | 0.407 | 0.60 | 1.40 |
| Be2–Cl20 | 2.001 | 1 | 0.401 | 0.60 | 1.40 |
| Be4–Cl6 | 2.001 | 1 | 0.396 | 0.60 | 1.40 |
| Be1–Cl4 | 2.009 | 1 | 0.392 | 0.60 | 1.41 |
| Be3–Cl16 | 2.010 | 1 | 0.391 | 0.60 | 1.41 |
| Be6–Cl18 | 2.016 | 1 | 0.386 | 0.60 | 1.41 |
| Be1–Cl1 | 2.018 | 1 | 0.385 | 0.61 | 1.41 |
| Be6–Cl12 | 2.020 | 1 | 0.380 | 0.61 | 1.41 |
| Be3–Cl2 | 2.023 | 1 | 0.377 | 0.61 | 1.42 |
| Be6–Cl9 | 2.028 | 1 | 0.373 | 0.61 | 1.42 |
| Be4–Cl24 | 2.030 | 1 | 0.372 | 0.61 | 1.42 |
| Be3–Cl9 | 2.041 | 1 | 0.360 | 0.61 | 1.43 |
| Be3–Cl12 | 2.044 | 1 | 0.358 | 0.61 | 1.43 |
| Be1–Cl18 | 2.048 | 1 | 0.355 | 0.61 | 1.43 |
| Be2–Cl16 | 2.056 | 1 | 0.346 | 0.62 | 1.44 |
| Be6–Cl8 | 2.057 | 1 | 0.343 | 0.62 | 1.44 |
| Be4–Cl1 | 2.068 | 1 | 0.335 | 0.62 | 1.45 |
| Be2–Cl2 | 2.075 | 1 | 0.328 | 0.62 | 1.45 |
| Be5–Cl24 | 2.077 | 1 | 0.324 | 0.62 | 1.45 |
| Be4–Cl4 | 2.078 | 1 | 0.324 | 0.62 | 1.45 |
| Be1–Cl8 | 2.096 | 1 | 0.310 | 0.63 | 1.47 |
| Be5–Cl17 | 2.104 | 1 | 0.307 | 0.63 | 1.47 |
| Be5–Cl20 | 2.113 | 1 | 0.298 | 0.63 | 1.48 |

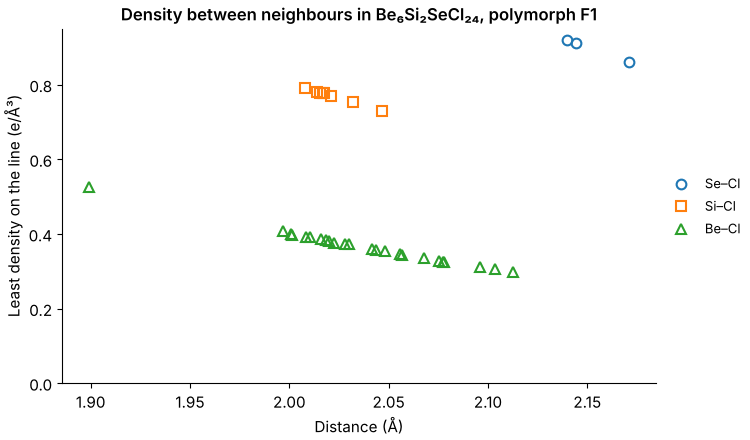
The least electron density on the straight line between each pair of neighbours, against their distance.

This is the density in e/Å³ along the densest contact of each pair of elements, against the share of the way from the first atom to the second.

| Share | Se–Cl, 2.14 Å | Si–Cl, 2.01 Å | Be–Cl, 1.90 Å |
| --- | --- | --- | --- |
| 0.15 | 40.4 | 18.9 | 4.15 |
| 0.20 | 12.1 | 5.99 | 1.37 |
| 0.25 | 3.97 | 2.05 | 0.664 |
| 0.30 | 1.84 | 1.01 | 0.527 |
| 0.35 | 1.23 | 0.8 | 0.56 |
| 0.40 | 1.02 | 0.813 | 0.655 |
| 0.45 | 0.931 | 0.897 | 0.79 |
| 0.50 | 0.926 | 1.02 | 0.967 |
| 0.55 | 0.999 | 1.2 | 1.19 |
| 0.60 | 1.15 | 1.42 | 1.47 |
| 0.65 | 1.38 | 1.69 | 1.77 |
| 0.70 | 1.64 | 1.95 | 2.06 |
| 0.75 | 1.95 | 2.3 | 2.53 |
| 0.80 | 3.09 | 4.04 | 5.08 |
| 0.85 | 11.1 | 15 | 19.2 |

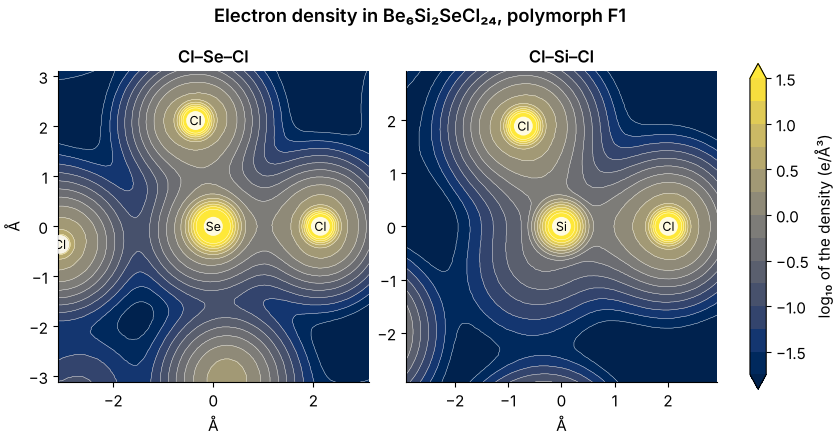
The density of all electrons in planes through Cl–Se–Cl and Cl–Si–Cl, with contours a quarter of a decade apart. Atoms within 0.35 Å of a plane are labelled.

The electron localisation function, ELF, is near 1 where electrons pair, 0.5 in a uniform gas, and near 0 between closed shells. It was found from the smooth valence orbitals on a grid of 36×70×72 points, so it is only qualitative near a nucleus, and means nothing inside the cores. These are its values along the same lines.

| Share | Se–Cl | Si–Cl | Be–Cl |
| --- | --- | --- | --- |
| 0.25 | 0.76 | 0.60 | 0.61 |
| 0.30 | 0.79 | 0.76 | 0.78 |
| 0.35 | 0.80 | 0.84 | 0.85 |
| 0.40 | 0.80 | 0.86 | 0.88 |
| 0.45 | 0.78 | 0.87 | 0.89 |
| 0.50 | 0.76 | 0.87 | 0.89 |
| 0.55 | 0.76 | 0.87 | 0.89 |
| 0.60 | 0.77 | 0.85 | 0.88 |
| 0.65 | 0.76 | 0.82 | 0.85 |
| 0.70 | 0.71 | 0.77 | 0.80 |
| 0.75 | 0.62 | 0.66 | 0.69 |

| Pair | Mean ELF where the density is least |
| --- | --- |
| Se–Cl | 0.75 |
| Si–Cl | 0.85 |
| Be–Cl | 0.64 |

Only the outer shell of Be and Si counts in this ELF, which raises it beside those elements even where a bond is ionic. A high value there doesn't show covalent bonding.

Its maxima above 0.6 that lie over 0.45 Å from every nucleus mark bonding pairs, lone pairs, or the closed outer shell of an anion or a cation. One this close to a heavy atom can lie inside its core. In a void with almost no density the function is unreliable. Those over 0.5 Å beyond the nearest atom's covalent radius aren't listed. This is the highest beside each site.

| Nearest site | ELF | Fractional position | Distance (Å) | Next nearest | Its distance (Å) |
| --- | --- | --- | --- | --- | --- |
| Se | 0.97 | 0.278 0.129 0.278 | 0.76 | Cl6 | 2.45 |
| Cl15 | 0.92 | 0.278 0.286 0.444 | 0.79 | Se | 2.48 |
| Cl11 | 0.92 | 0.361 0.986 0.528 | 0.81 | Se | 2.48 |
| Cl13 | 0.92 | 0.917 0.143 0.500 | 0.75 | Se | 2.52 |
| Cl1 | 0.92 | 0.972 0.957 0.931 | 0.75 | Be1 | 2.42 |
| Cl8 | 0.92 | 0.056 0.929 0.264 | 0.77 | Be6 | 2.51 |
| Cl4 | 0.92 | 0.389 0.143 0.903 | 0.76 | Be1 | 2.48 |
| Cl24 | 0.91 | 0.750 0.329 0.903 | 0.81 | Be5 | 2.45 |
| Cl18 | 0.91 | 0.389 0.757 0.028 | 0.80 | Be6 | 2.43 |
| Cl16 | 0.91 | 0.556 0.643 0.583 | 0.77 | Be3 | 2.41 |
| Cl12 | 0.91 | 0.694 0.814 0.319 | 0.78 | Be6 | 2.46 |
| Cl3 | 0.91 | 0.056 0.286 0.097 | 0.76 | Si1 | 2.39 |
| Cl17 | 0.91 | 0.500 0.300 0.708 | 0.79 | Be2 | 2.39 |
| Cl9 | 0.91 | 0.250 0.586 0.292 | 0.76 | Be6 | 2.47 |
| Cl20 | 0.91 | 0.139 0.429 0.583 | 0.78 | Be2 | 2.51 |
| Cl22 | 0.91 | 0.167 0.471 0.847 | 0.77 | Si1 | 2.38 |
| Cl7 | 0.91 | 0.611 0.414 0.069 | 0.80 | Si1 | 2.39 |
| Cl23 | 0.91 | 0.167 0.829 0.806 | 0.76 | Si2 | 2.42 |
| Cl14 | 0.91 | 0.972 0.729 0.528 | 0.79 | Si2 | 2.43 |
| Cl2 | 0.91 | 0.722 0.414 0.361 | 0.78 | Be3 | 2.43 |
| Cl21 | 0.91 | 0.722 0.000 0.694 | 0.74 | Si2 | 2.35 |
| Cl5 | 0.91 | 0.056 0.671 0.014 | 0.79 | Si1 | 2.36 |
| Cl19 | 0.91 | 0.639 0.643 0.778 | 0.78 | Si2 | 2.39 |
| Cl6 | 0.91 | 0.722 0.186 0.181 | 0.79 | Be4 | 2.41 |
| Cl10 | 0.90 | 0.222 0.100 0.736 | 0.80 | Be5 | 2.36 |
| Be5 | 0.89 | 0.028 0.200 0.708 | 0.90 | Cl10 | 1.00 |
| Si2 | 0.88 | 0.917 0.800 0.625 | 0.95 | Cl14 | 1.08 |
| Si1 | 0.87 | 0.139 0.400 0.083 | 0.98 | Cl3 | 1.07 |

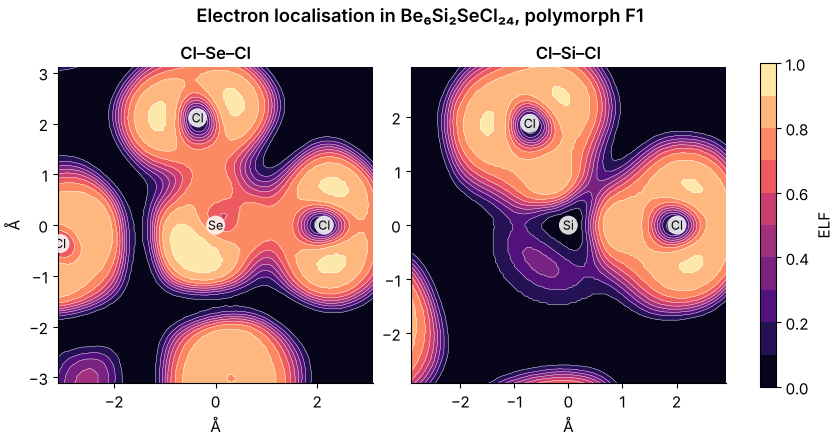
The electron localisation function of the valence electrons in planes through Cl–Se–Cl and Cl–Si–Cl. Atoms within 0.35 Å of a plane are labelled, and values inside their cores mean nothing. Any specks or ragged edges where the density is low are numerical noise.

VASP averages an electron's electrostatic energy in the smooth density over a small sphere round each nucleus. Between atoms of one element, a lower energy tends to bind the core electrons more tightly. It isn't a core level, which also feels exchange and correlation, and the true shape of the atom's own shells inside its sphere. So calculated core levels can split by more or less. These are VASP's values in eV, with the atoms in order of atomic number.

```
 average (electrostatic) potential at core
       1 -38.8469       2 -38.5271       3 -38.8117       4 -38.5380       5 -37.8412
       6 -38.9320       7 -92.0897       8 -91.8471       9-151.6885      10-151.8361
      11-152.4493      12-151.7404      13-152.1852      14-151.2713      15-152.2052
      16-152.1686      17-151.9344      18-149.9417      19-153.2780      20-151.9394
      21-152.9299      22-152.0836      23-153.2590      24-151.7516      25-151.3693
      26-151.9049      27-151.9688      28-151.4168      29-151.9551      30-152.1164
      31-151.9605      32-151.3875      33 -64.9653
```

| Site | Energy at the core (eV) | Below the element's mean (eV) | Madelung potential of the Bader charges (V) | Of the nominal charges (V) |
| --- | --- | --- | --- | --- |
| Be1 | -38.847 | +0.26 | -14.35 | -16.28 |
| Be2 | -38.527 | -0.06 | -14.62 | -18.48 |
| Be3 | -38.812 | +0.23 | -13.96 | -17.29 |
| Be4 | -38.538 | -0.04 | -15.02 | -16.90 |
| Be5 | -37.841 | -0.74 | -16.17 | -20.04 |
| Be6 | -38.932 | +0.35 | -13.47 | -15.76 |
| Si1 | -92.090 | +0.12 | -22.58 | -30.53 |
| Si2 | -91.847 | -0.12 | -23.43 | -32.99 |
| Se | -64.965 | 0.00 | -9.85 | -28.21 |
| Cl1 | -151.689 | -0.26 | +10.52 | +12.44 |
| Cl2 | -151.836 | -0.11 | +10.48 | +11.25 |
| Cl3 | -152.449 | +0.50 | +9.88 | +15.98 |
| Cl4 | -151.740 | -0.21 | +10.86 | +13.29 |
| Cl5 | -152.185 | +0.24 | +9.29 | +12.99 |
| Cl6 | -151.271 | -0.68 | +8.40 | +13.94 |
| Cl7 | -152.205 | +0.26 | +9.58 | +13.70 |
| Cl8 | -152.169 | +0.22 | +11.33 | +15.44 |
| Cl9 | -151.934 | -0.01 | +10.81 | +12.01 |
| Cl10 | -149.942 | -2.01 | +6.65 | +6.59 |
| Cl11 | -153.278 | +1.33 | +2.15 | +10.94 |
| Cl12 | -151.939 | -0.01 | +10.95 | +12.59 |
| Cl13 | -152.930 | +0.98 | +2.28 | +10.66 |
| Cl14 | -152.084 | +0.14 | +9.05 | +11.66 |
| Cl15 | -153.259 | +1.31 | +2.19 | +10.95 |
| Cl16 | -151.752 | -0.20 | +10.32 | +11.05 |
| Cl17 | -151.369 | -0.58 | +9.22 | +9.35 |
| Cl18 | -151.905 | -0.04 | +10.73 | +12.55 |
| Cl19 | -151.969 | +0.02 | +8.86 | +11.97 |
| Cl20 | -151.417 | -0.53 | +9.65 | +10.12 |
| Cl21 | -151.955 | +0.01 | +8.00 | +10.22 |
| Cl22 | -152.116 | +0.17 | +8.90 | +12.56 |
| Cl23 | -151.960 | +0.01 | +8.71 | +11.43 |
| Cl24 | -151.387 | -0.56 | +10.11 | +11.91 |

The Madelung potentials are Ewald sums over point charges at the other nuclei. A higher one binds electrons more tightly, but it leaves out the atom's own charge and the shapes of its neighbours, so it need not follow small shifts. Their energy, E = ½ Σ qV, is -6.95 eV per atom with the Bader charges and -13.06 with the nominal ones.

## Thermal expansion and heat capacity of polymorph F1

The phonons here are calculated in the learned interatomic potential that was used for the structure search.

A harmonic crystal doesn't expand. A real one does because its frequencies change with strain, so that straining it can lower the phonons' free energy at the cost of some elastic energy. Two routes are taken. The first expands to first order about the static structure, which gives every direction. The second finds the least of the free energy over several volumes, which also gives the bulk modulus against temperature, but it keeps the static shape of the cell at each volume. Neither includes the change of frequency that the phonons' own amplitudes bring.

Polymorph F1's values are those of ordering F1-1 (P1, 33 atoms) alone. It stands for 100% of the weight at 300 K, which is its own and that of any other orderings that weren't calculated and are assigned to it. It is periodic, so disorder among the sites isn't included.

### Polymorph F1

The ordering (P1, 33 atoms) was taken from DFT and relaxed again in the learned potential, since phonons need a structure at rest in the forces that are used. Its volume went from 23.608 to 23.649 Å³ per atom, a change of 0.2%, and the furthest that an atom moved within the cell was 0.061 Å. The conventional cell is then a = 5.999, b = 11.796 and c = 11.945 Å, with α = 72.9°, β = 76.8° and γ = 79.2°.

The force constants come from moving each of the 33 atoms of the primitive cell by ±0.02 Å along three axes, in a supercell of 1716 atoms. On a mesh of 12×6×6 wave vectors, which avoids Γ, the frequencies reach 22.04 THz and average 7.82 THz. The lowest is 0.12 THz, so none is imaginary.

The mesh's modes are spread as follows, per atom of the crystal. Each mode is divided among the elements by their shares of its kinetic energy.

| Frequency (THz) | All | Be | Si | Cl | Se |
| --- | --- | --- | --- | --- | --- |
| 0.00 to 0.73 | 0.0187 | 0.0009 | 0.0010 | 0.0152 | 0.0016 |
| 0.73 to 1.47 | 0.2107 | 0.0067 | 0.0110 | 0.1797 | 0.0134 |
| 1.47 to 2.20 | 0.4092 | 0.0087 | 0.0147 | 0.3694 | 0.0164 |
| 2.20 to 2.94 | 0.2179 | 0.0054 | 0.0042 | 0.1996 | 0.0087 |
| 2.94 to 3.67 | 0.1170 | 0.0052 | 0.0002 | 0.1060 | 0.0056 |
| 3.67 to 4.41 | 0.1543 | 0.0091 | 0.0001 | 0.1442 | 0.0009 |
| 4.41 to 5.14 | 0.2623 | 0.0065 | 0.0002 | 0.2519 | 0.0037 |
| 5.14 to 5.88 | 0.1223 | 0.0077 | 0.0000 | 0.1096 | 0.0050 |
| 5.88 to 6.61 | 0.2183 | 0.0084 | 0.0103 | 0.1915 | 0.0081 |
| 6.61 to 7.35 | 0.1783 | 0.0035 | 0.0204 | 0.1542 | 0.0003 |
| 7.35 to 8.08 | 0.0286 | 0.0016 | 0.0000 | 0.0270 | 0.0000 |
| 8.08 to 8.82 | 0.0337 | 0.0010 | 0.0000 | 0.0326 | 0.0000 |
| 8.82 to 9.55 | 0.0600 | 0.0018 | 0.0000 | 0.0582 | 0.0000 |
| 9.55 to 10.29 | 0.0898 | 0.0013 | 0.0000 | 0.0885 | 0.0000 |
| 11.02 to 11.76 | 0.0471 | 0.0273 | 0.0000 | 0.0149 | 0.0049 |
| 11.76 to 12.49 | 0.0694 | 0.0279 | 0.0000 | 0.0296 | 0.0119 |
| 12.49 to 13.23 | 0.1561 | 0.0525 | 0.0002 | 0.0939 | 0.0096 |
| 13.23 to 13.96 | 0.0316 | 0.0260 | 0.0000 | 0.0055 | 0.0000 |
| 13.96 to 14.70 | 0.0290 | 0.0239 | 0.0001 | 0.0049 | 0.0001 |
| 15.43 to 16.17 | 0.0238 | 0.0202 | 0.0002 | 0.0033 | 0.0002 |
| 16.17 to 16.90 | 0.0295 | 0.0252 | 0.0005 | 0.0037 | 0.0001 |
| 16.90 to 17.64 | 0.0620 | 0.0418 | 0.0094 | 0.0107 | 0.0001 |
| 17.64 to 18.37 | 0.1188 | 0.0645 | 0.0289 | 0.0254 | 0.0001 |
| 18.37 to 19.11 | 0.1483 | 0.0584 | 0.0535 | 0.0363 | 0.0001 |
| 19.11 to 19.84 | 0.0720 | 0.0298 | 0.0253 | 0.0169 | 0.0000 |
| 19.84 to 20.58 | 0.0304 | 0.0259 | 0.0013 | 0.0033 | 0.0000 |
| 20.58 to 21.31 | 0.0303 | 0.0279 | 0.0002 | 0.0022 | 0.0000 |
| 21.31 to 22.05 | 0.0303 | 0.0262 | 0.0002 | 0.0039 | 0.0000 |

#### Heat capacity and entropy

With x = hν/kT, a mode adds k·x²eˣ/(eˣ − 1)² to the heat capacity, k[x/(eˣ − 1) − ln(1 − e⁻ˣ)] to the entropy, and hν/2 + kT ln(1 − e⁻ˣ) to the free energy. These are averaged over the mesh, and given per atom. The mean square frequency is 98.87 THz², which corresponds to a Debye temperature of (h/k)·√(5⟨ν²⟩/3) = 616 K.

| T (K) | Free energy (meV) | Energy (meV) | Entropy (k) | Cv (k) | Cv (J/(g K)) |
| --- | --- | --- | --- | --- | --- |
| 0 | 48.50 | 48.50 | 0.0000 | 0.0000 | 0.0000 |
| 30 | 48.31 | 48.95 | 0.2492 | 0.4876 | 0.1286 |
| 40 | 48.02 | 49.46 | 0.4182 | 0.6928 | 0.1828 |
| 50 | 47.58 | 50.14 | 0.5927 | 0.8747 | 0.2308 |
| 75 | 45.84 | 52.44 | 1.0214 | 1.2465 | 0.3288 |
| 100 | 43.21 | 55.44 | 1.4199 | 1.5247 | 0.4022 |
| 125 | 39.75 | 58.97 | 1.7844 | 1.7424 | 0.4597 |
| 150 | 35.54 | 62.92 | 2.1184 | 1.9207 | 0.5067 |
| 200 | 25.10 | 71.82 | 2.7108 | 2.1956 | 0.5793 |
| 250 | 12.29 | 81.73 | 3.2230 | 2.3908 | 0.6307 |
| 300 | −2.58 | 92.34 | 3.6718 | 2.5295 | 0.6673 |
| 350 | −19.27 | 103.47 | 4.0697 | 2.6292 | 0.6936 |
| 400 | −37.59 | 114.96 | 4.4257 | 2.7020 | 0.7128 |
| 450 | −57.36 | 126.73 | 4.7473 | 2.7562 | 0.7271 |
| 500 | −78.46 | 138.69 | 5.0399 | 2.7974 | 0.7380 |
| 600 | −124.17 | 163.07 | 5.5554 | 2.8544 | 0.7530 |
| 700 | −174.00 | 187.83 | 5.9983 | 2.8907 | 0.7626 |
| 800 | −227.39 | 212.85 | 6.3860 | 2.9152 | 0.7691 |
| 900 | −283.93 | 238.05 | 6.7304 | 2.9323 | 0.7736 |
| 1000 | −343.29 | 263.38 | 7.0400 | 2.9448 | 0.7769 |

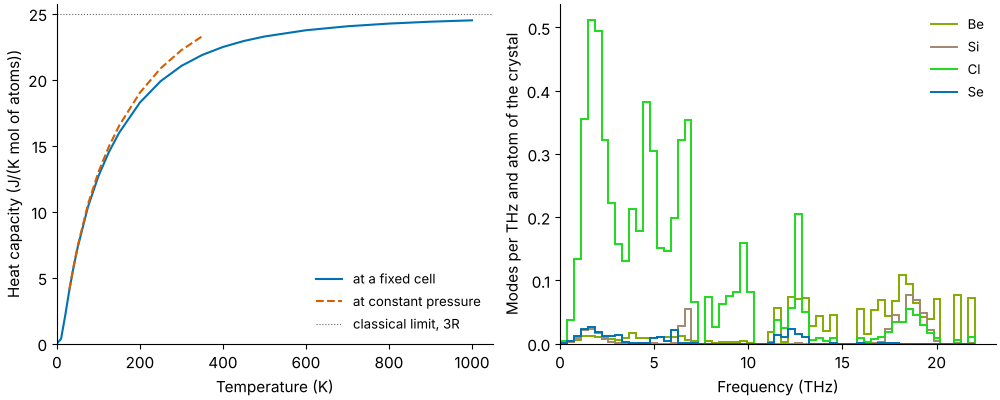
The lattice's heat capacity in F1 (left), and the density of the phonons from which it comes, divided among the elements by their shares of each mode's kinetic energy (right). The curve at constant pressure ends before the strain from warming passes 1.7% in the mean or 3% in one direction.

#### Stiffness

The cell was strained by ±0.6% in each of the six Voigt directions, with shears as engineering strains, and its atoms were relaxed each time. x, y and z are the Cartesian axes in which the conventional cell's unit vectors are a = (1.000, 0.000, 0.000), b = (0.186, 0.982, 0.000), c = (0.227, 0.255, 0.940). Stresses are in GPa, and positive in tension.

| Strain | xx | yy | zz | yz | xz | xy | Energy (meV/atom) | Largest shift (Å) |
| --- | --- | --- | --- | --- | --- | --- | --- | --- |
| +xx | 0.149 | 0.042 | 0.033 | −0.009 | 0.007 | −0.002 | 0.069 | 0.019 |
| −xx | −0.164 | −0.046 | −0.035 | 0.010 | −0.009 | 0.002 | 0.074 | 0.018 |
| +yy | 0.042 | 0.092 | 0.045 | −0.005 | 0.000 | −0.013 | 0.043 | 0.015 |
| −yy | −0.046 | −0.099 | −0.047 | 0.004 | 0.000 | 0.014 | 0.045 | 0.014 |
| +zz | 0.032 | 0.044 | 0.159 | −0.016 | −0.003 | −0.015 | 0.074 | 0.021 |
| −zz | −0.035 | −0.048 | −0.173 | 0.016 | 0.004 | 0.015 | 0.076 | 0.020 |
| +yz | −0.010 | −0.005 | −0.017 | 0.054 | −0.009 | 0.006 | 0.026 | 0.011 |
| −yz | 0.009 | 0.004 | 0.015 | −0.055 | 0.009 | −0.006 | 0.026 | 0.011 |
| +xz | 0.007 | 0.000 | −0.004 | −0.009 | 0.030 | −0.013 | 0.015 | 0.012 |
| −xz | −0.008 | −0.001 | 0.002 | 0.009 | −0.031 | 0.013 | 0.016 | 0.012 |
| +xy | −0.004 | −0.014 | −0.015 | 0.006 | −0.013 | 0.054 | 0.026 | 0.011 |
| −xy | 0.001 | 0.012 | 0.015 | −0.006 | 0.013 | −0.054 | 0.026 | 0.011 |

Each column of the stiffness is the difference between two such stresses over 0.012. So C₁₁ = (0.149 − (−0.164))/0.012 = 26.1 GPa. Making the matrix symmetric and giving it the relaxed structure's symmetry changes no entry by more than 0.1 GPa.

| C (GPa) | xx | yy | zz | yz | xz | xy |
| --- | --- | --- | --- | --- | --- | --- |
| xx | 26.1 | 7.3 | 5.6 | −1.6 | 1.3 | −0.4 |
| yy | 7.3 | 15.9 | 7.6 | −0.8 | 0.0 | −2.2 |
| zz | 5.6 | 7.6 | 27.7 | −2.7 | −0.5 | −2.5 |
| yz | −1.6 | −0.8 | −2.7 | 9.1 | −1.5 | 1.0 |
| xz | 1.3 | 0.0 | −0.5 | −1.5 | 5.1 | −2.2 |
| xy | −0.4 | −2.2 | −2.5 | 1.0 | −2.2 | 9.1 |

Its least eigenvalue is 3.7 GPa, so it resists every strain. Its inverse is the compliance S, and one over the sum of S's upper left nine entries is the static bulk modulus under even pressure, 11.2 GPa.

#### Grüneisen parameters

The force constants were calculated again in each of the twelve strained cells. A mode with eigenvector e and angular frequency ω then has γᵢ = −⟨e|∂D/∂εᵢ|e⟩/(2ω²) = −∂ln ω/∂εᵢ, where D is the dynamical matrix, and its volume parameter is the mean of γ along x, y and z. The optical modes at Γ are these. Modes within 0.005 THz share their mean. No separate long-range electric term is added to the phonons, so the splitting of longitudinal from transverse optical modes is missing at Γ and rough near it.

| Mode | THz | Mostly | γ xx | γ yy | γ zz | γ volume |
| --- | --- | --- | --- | --- | --- | --- |
| 4 | 1.14 | Cl 90% | 3.30 | 3.81 | 3.60 | 3.57 |
| 5 | 1.19 | Cl 86% | 2.66 | 2.84 | 4.32 | 3.28 |
| 6 | 1.27 | Cl 87% | 1.97 | 3.54 | 4.36 | 3.29 |
| 7 | 1.28 | Cl 85% | 1.95 | 2.99 | 4.37 | 3.10 |
| 8 | 1.33 | Cl 80% | 2.60 | 3.55 | 2.45 | 2.87 |
| 9 | 1.43 | Cl 90% | 1.59 | 3.10 | 5.10 | 3.26 |
| 10 | 1.47 | Cl 86% | 1.72 | 5.14 | 2.19 | 3.01 |
| 11 | 1.50 | Cl 87% | 2.78 | 4.48 | 1.42 | 2.89 |
| 12 | 1.55 | Cl 90% | 3.02 | 4.27 | 3.16 | 3.48 |
| 13 | 1.66 | Cl 95% | 3.09 | 3.81 | 2.32 | 3.07 |
| 14 | 1.71 | Cl 87% | 2.57 | 3.44 | 1.81 | 2.61 |
| 15 | 1.74 | Cl 92% | 2.73 | 2.88 | 5.70 | 3.77 |
| 16 | 1.86 | Cl 89% | 2.72 | 3.71 | 4.32 | 3.58 |
| 17 | 1.91 | Cl 94% | 2.46 | 2.78 | 4.27 | 3.17 |
| 18 | 1.98 | Cl 91% | 3.14 | 2.86 | 1.84 | 2.61 |
| 19 | 2.10 | Cl 95% | 1.86 | 3.49 | 2.82 | 2.72 |
| 20 | 2.15 | Cl 86% | 2.08 | 3.68 | 2.64 | 2.80 |
| 21 | 2.16 | Cl 95% | 3.83 | 2.31 | 2.05 | 2.73 |
| 22 | 2.21 | Cl 91% | 2.73 | 1.70 | 2.86 | 2.43 |
| 23 | 2.27 | Cl 93% | 2.99 | 2.43 | 2.02 | 2.48 |
| 24 | 2.46 | Cl 96% | 2.68 | 2.17 | 3.48 | 2.78 |
| 25 | 2.55 | Cl 89% | 1.75 | 1.53 | 2.22 | 1.83 |
| 26 | 2.61 | Cl 87% | 1.87 | 1.34 | 2.77 | 1.99 |
| 27 | 2.69 | Cl 94% | 1.59 | 1.54 | 2.45 | 1.86 |
| 28 | 2.80 | Cl 94% | 1.41 | 1.65 | 2.46 | 1.84 |
| 29 | 2.97 | Cl 88% | 1.01 | 1.20 | 2.37 | 1.53 |
| 30 | 3.14 | Cl 87% | 0.85 | 1.06 | 2.15 | 1.35 |
| 31 | 3.34 | Cl 94% | 0.68 | 0.96 | 1.24 | 0.96 |
| 32 | 3.36 | Cl 92% | 0.70 | 0.56 | 0.98 | 0.74 |
| 33 | 3.60 | Cl 91% | 0.85 | 0.85 | 1.13 | 0.94 |
| 34 | 3.82 | Cl 95% | 0.27 | 0.69 | 0.72 | 0.56 |
| 35 | 3.95 | Cl 91% | 0.94 | 0.66 | 0.59 | 0.73 |
| 36 | 4.12 | Cl 98% | 0.71 | 1.01 | 0.95 | 0.89 |
| 37 | 4.36 | Cl 92% | 0.35 | 0.34 | 0.73 | 0.47 |
| 38 | 4.53 | Cl 96% | 0.49 | 0.42 | 0.80 | 0.57 |
| 39 | 4.60 | Cl 94% | 0.72 | 0.74 | 0.75 | 0.74 |
| 40 | 4.62 | Cl 98% | 0.44 | 0.44 | 0.55 | 0.48 |
| 41 | 4.65 | Cl 99% | 0.43 | 0.54 | 0.47 | 0.48 |
| 42 | 4.72 | Cl 99% | 0.66 | 0.81 | 0.59 | 0.69 |
| 43 | 4.81 | Cl 96% | 0.75 | 0.51 | 0.70 | 0.65 |
| 44 | 4.85 | Cl 98% | 0.58 | 0.58 | 0.69 | 0.62 |
| 45 | 5.00 | Cl 91% | 0.20 | 0.30 | 0.32 | 0.28 |
| 46 | 5.06 | Cl 97% | 0.59 | 0.54 | 0.64 | 0.59 |
| 47 | 5.46 | Cl 83% | 0.79 | 0.24 | 0.46 | 0.50 |
| 48 | 5.58 | Cl 91% | 0.21 | 0.33 | 0.35 | 0.30 |
| 49 | 5.74 | Cl 90% | 0.23 | 0.11 | 0.37 | 0.23 |
| 50 | 5.79 | Cl 93% | 0.24 | 0.29 | 0.51 | 0.35 |
| 51 | 6.00 | Cl 90% | 0.39 | 0.15 | 0.29 | 0.28 |
| 52 | 6.09 | Cl 87% | 0.24 | 0.15 | 0.22 | 0.20 |
| 53 | 6.15 | Cl 79% | 0.24 | 0.00 | 0.30 | 0.18 |
| 54 | 6.36 | Cl 94% | 0.30 | 0.31 | 0.47 | 0.36 |
| 55 | 6.43 | Cl 94% | 0.13 | 0.26 | 0.33 | 0.24 |
| 56 | 6.54 | Cl 83% | 0.04 | 0.10 | 0.09 | 0.08 |
| 57 | 6.56 | Cl 84% | 0.07 | 0.13 | 0.21 | 0.14 |
| 58 | 6.65 | Cl 82% | 0.17 | 0.04 | 0.15 | 0.12 |
| 59 | 6.73 | Cl 83% | 0.25 | 0.13 | 0.11 | 0.16 |
| 60 | 6.75 | Cl 85% | 0.30 | 0.09 | 0.19 | 0.19 |
| 61 | 6.80 | Cl 90% | 0.44 | 0.17 | 0.28 | 0.30 |
| 62 | 6.87 | Cl 84% | 0.48 | 0.19 | 0.20 | 0.29 |
| 63 | 7.14 | Cl 94% | 0.43 | 0.17 | 0.32 | 0.31 |
| 64 | 8.10 | Cl 95% | 0.39 | 0.16 | 0.41 | 0.32 |
| 65 | 8.28 | Cl 96% | 0.32 | 0.20 | 0.40 | 0.31 |
| 66 | 9.08 | Cl 97% | 0.29 | 0.15 | 0.33 | 0.26 |
| 67 | 9.33 | Cl 98% | 0.30 | 0.12 | 0.22 | 0.21 |
| 68 | 9.76 | Cl 98% | 0.33 | 0.09 | 0.19 | 0.20 |
| 69 | 9.87 | Cl 98% | 0.17 | 0.11 | 0.30 | 0.19 |
| 70 | 10.13 | Cl 100% | 0.26 | 0.16 | 0.25 | 0.22 |
| 71 | 11.37 | Be 90% | 0.41 | 0.32 | 0.42 | 0.38 |
| 72 | 11.58 | Cl 70% | 0.12 | 0.05 | −0.10 | 0.03 |
| 73 | 12.20 | Be 84% | 0.30 | 0.14 | 0.56 | 0.33 |
| 74 | 12.45 | Cl 59% | 0.06 | 0.05 | 0.14 | 0.08 |
| 75 | 12.59 | Be 78% | 0.17 | 0.35 | 0.67 | 0.39 |
| 76 | 12.76 | Cl 83% | 0.06 | 0.02 | 0.10 | 0.06 |
| 77 | 12.81 | Cl 100% | 0.14 | 0.05 | 0.10 | 0.10 |
| 78 | 12.83 | Cl 91% | 0.12 | 0.05 | 0.11 | 0.09 |
| 79 | 13.19 | Be 87% | 0.39 | 0.30 | 0.49 | 0.39 |
| 80 | 13.63 | Be 83% | 1.29 | 0.30 | 0.46 | 0.69 |
| 81 | 13.84 | Be 83% | 0.80 | 0.27 | 0.73 | 0.60 |
| 82 | 16.13 | Be 85% | 0.54 | 0.08 | 0.31 | 0.31 |
| 83 | 16.70 | Be 86% | 0.41 | 0.06 | 0.26 | 0.24 |
| 84 | 17.21 | Be 80% | 0.09 | 0.14 | 0.32 | 0.18 |
| 85 | 17.53 | Si 46% | 0.05 | 0.03 | 0.14 | 0.07 |
| 86 | 17.91 | Be 56% | 0.06 | 0.08 | 0.21 | 0.12 |
| 87 | 18.00 | Be 56% | 0.14 | 0.10 | 0.20 | 0.15 |
| 88 | 18.09 | Be 75% | 0.09 | 0.22 | 0.26 | 0.19 |
| 89 | 18.25 | Be 70% | 0.17 | 0.16 | 0.21 | 0.18 |
| 90 | 18.31 | Be 73% | 0.15 | 0.16 | 0.18 | 0.16 |
| 91 | 18.43 | Be 40% | 0.21 | 0.11 | 0.16 | 0.16 |
| 92 | 18.54 | Si 58% | 0.11 | 0.08 | −0.04 | 0.05 |
| 93 | 18.64 | Si 51% | 0.09 | 0.07 | 0.12 | 0.09 |
| 94 | 18.85 | Be 49% | 0.16 | 0.11 | 0.18 | 0.15 |
| 95 | 19.05 | Be 38% | 0.20 | 0.09 | 0.08 | 0.13 |
| 96 | 19.47 | Si 43% | 0.16 | 0.11 | 0.11 | 0.13 |
| 97 | 19.92 | Be 84% | 0.19 | 0.14 | 0.22 | 0.18 |
| 98 | 20.99 | Be 92% | 0.15 | 0.19 | 0.30 | 0.21 |
| 99 | 21.82 | Be 86% | 0.10 | 0.14 | 0.19 | 0.15 |

Over the whole mesh, with the branches numbered by frequency at each wave vector:

| Branch | Range (THz) | Mean γ | Its standard deviation | Heat capacity at 300 K (k) | Mostly |
| --- | --- | --- | --- | --- | --- |
| 1 | 0.12 to 1.19 | 3.17 | 0.68 | 0.999 | Cl 82% |
| 2 | 0.22 to 1.22 | 2.97 | 0.40 | 0.998 | Cl 82% |
| 3 | 0.30 to 1.28 | 3.13 | 0.33 | 0.997 | Cl 84% |
| 4 | 0.93 to 1.34 | 3.16 | 0.25 | 0.997 | Cl 86% |
| 5 | 0.98 to 1.40 | 3.16 | 0.24 | 0.997 | Cl 87% |
| 6 | 1.08 to 1.50 | 3.16 | 0.25 | 0.996 | Cl 86% |
| 7 | 1.18 to 1.53 | 3.15 | 0.19 | 0.996 | Cl 86% |
| 8 | 1.24 to 1.59 | 3.17 | 0.26 | 0.995 | Cl 87% |
| 9 | 1.36 to 1.62 | 3.15 | 0.17 | 0.995 | Cl 88% |
| 10 | 1.44 to 1.65 | 3.19 | 0.22 | 0.995 | Cl 89% |
| 11 | 1.51 to 1.69 | 3.20 | 0.20 | 0.994 | Cl 89% |
| 12 | 1.56 to 1.75 | 3.15 | 0.21 | 0.994 | Cl 88% |
| 13 | 1.61 to 1.79 | 3.15 | 0.21 | 0.994 | Cl 90% |
| 14 | 1.66 to 1.83 | 3.15 | 0.23 | 0.993 | Cl 91% |
| 15 | 1.74 to 1.90 | 3.12 | 0.21 | 0.993 | Cl 91% |
| 16 | 1.83 to 1.93 | 3.00 | 0.18 | 0.992 | Cl 92% |
| 17 | 1.90 to 1.99 | 3.01 | 0.18 | 0.992 | Cl 92% |
| 18 | 1.96 to 2.05 | 2.93 | 0.17 | 0.992 | Cl 93% |
| 19 | 2.01 to 2.10 | 2.84 | 0.18 | 0.991 | Cl 92% |
| 20 | 2.06 to 2.17 | 2.65 | 0.17 | 0.991 | Cl 90% |
| 21 | 2.12 to 2.24 | 2.73 | 0.20 | 0.990 | Cl 91% |
| 22 | 2.18 to 2.29 | 2.70 | 0.28 | 0.989 | Cl 92% |
| 23 | 2.24 to 2.44 | 2.41 | 0.27 | 0.989 | Cl 91% |
| 24 | 2.30 to 2.51 | 2.11 | 0.26 | 0.988 | Cl 93% |
| 25 | 2.41 to 2.61 | 2.01 | 0.23 | 0.987 | Cl 92% |
| 26 | 2.52 to 2.66 | 2.00 | 0.22 | 0.986 | Cl 91% |
| 27 | 2.62 to 2.85 | 1.78 | 0.22 | 0.985 | Cl 91% |
| 28 | 2.71 to 2.98 | 1.57 | 0.19 | 0.983 | Cl 91% |
| 29 | 2.84 to 3.06 | 1.40 | 0.12 | 0.981 | Cl 89% |
| 30 | 2.97 to 3.23 | 1.32 | 0.14 | 0.980 | Cl 88% |
| 31 | 3.20 to 3.54 | 1.01 | 0.15 | 0.976 | Cl 92% |
| 32 | 3.40 to 3.76 | 0.89 | 0.11 | 0.973 | Cl 93% |
| 33 | 3.60 to 3.85 | 0.79 | 0.08 | 0.971 | Cl 90% |
| 34 | 3.78 to 3.94 | 0.75 | 0.08 | 0.969 | Cl 93% |
| 35 | 3.88 to 4.10 | 0.82 | 0.10 | 0.967 | Cl 94% |
| 36 | 4.05 to 4.22 | 0.78 | 0.10 | 0.964 | Cl 95% |
| 37 | 4.24 to 4.36 | 0.63 | 0.09 | 0.962 | Cl 95% |
| 38 | 4.36 to 4.56 | 0.61 | 0.05 | 0.959 | Cl 94% |
| 39 | 4.49 to 4.63 | 0.51 | 0.07 | 0.956 | Cl 97% |
| 40 | 4.62 to 4.66 | 0.50 | 0.04 | 0.955 | Cl 99% |
| 41 | 4.64 to 4.70 | 0.54 | 0.05 | 0.955 | Cl 98% |
| 42 | 4.68 to 4.80 | 0.62 | 0.07 | 0.954 | Cl 97% |
| 43 | 4.76 to 4.89 | 0.60 | 0.07 | 0.952 | Cl 96% |
| 44 | 4.84 to 4.98 | 0.66 | 0.05 | 0.950 | Cl 97% |
| 45 | 4.93 to 5.10 | 0.39 | 0.12 | 0.948 | Cl 92% |
| 46 | 5.03 to 5.20 | 0.42 | 0.07 | 0.946 | Cl 93% |
| 47 | 5.16 to 5.49 | 0.34 | 0.09 | 0.942 | Cl 88% |
| 48 | 5.33 to 5.57 | 0.32 | 0.04 | 0.939 | Cl 88% |
| 49 | 5.49 to 5.73 | 0.36 | 0.06 | 0.936 | Cl 90% |
| 50 | 5.66 to 5.95 | 0.34 | 0.08 | 0.932 | Cl 92% |
| 51 | 5.86 to 6.12 | 0.25 | 0.04 | 0.927 | Cl 88% |
| 52 | 6.06 to 6.19 | 0.21 | 0.04 | 0.924 | Cl 82% |
| 53 | 6.10 to 6.31 | 0.26 | 0.04 | 0.922 | Cl 89% |
| 54 | 6.23 to 6.40 | 0.30 | 0.03 | 0.919 | Cl 94% |
| 55 | 6.43 to 6.53 | 0.25 | 0.04 | 0.915 | Cl 92% |
| 56 | 6.51 to 6.57 | 0.14 | 0.02 | 0.913 | Cl 84% |
| 57 | 6.56 to 6.60 | 0.15 | 0.03 | 0.913 | Cl 84% |
| 58 | 6.59 to 6.67 | 0.14 | 0.05 | 0.911 | Cl 84% |
| 59 | 6.64 to 6.74 | 0.18 | 0.06 | 0.910 | Cl 85% |
| 60 | 6.68 to 6.77 | 0.20 | 0.07 | 0.909 | Cl 87% |
| 61 | 6.74 to 6.81 | 0.20 | 0.07 | 0.908 | Cl 86% |
| 62 | 6.82 to 6.87 | 0.23 | 0.04 | 0.906 | Cl 84% |
| 63 | 6.92 to 7.24 | 0.27 | 0.02 | 0.900 | Cl 94% |
| 64 | 7.80 to 8.12 | 0.28 | 0.05 | 0.875 | Cl 94% |
| 65 | 8.28 to 8.71 | 0.33 | 0.04 | 0.858 | Cl 97% |
| 66 | 8.79 to 9.14 | 0.26 | 0.01 | 0.844 | Cl 97% |
| 67 | 9.19 to 9.50 | 0.23 | 0.02 | 0.833 | Cl 97% |
| 68 | 9.55 to 9.76 | 0.20 | 0.01 | 0.823 | Cl 97% |
| 69 | 9.83 to 9.92 | 0.21 | 0.01 | 0.816 | Cl 98% |
| 70 | 10.09 to 10.13 | 0.22 | 0.01 | 0.808 | Cl 100% |
| 71 | 11.36 to 11.49 | 0.39 | 0.01 | 0.762 | Be 87% |
| 72 | 11.59 to 11.86 | 0.07 | 0.02 | 0.752 | Cl 67% |
| 73 | 12.19 to 12.25 | 0.32 | 0.01 | 0.735 | Be 83% |
| 74 | 12.44 to 12.54 | 0.09 | 0.02 | 0.725 | Cl 60% |
| 75 | 12.55 to 12.62 | 0.41 | 0.02 | 0.721 | Be 82% |
| 76 | 12.76 to 12.79 | 0.09 | 0.01 | 0.714 | Cl 93% |
| 77 | 12.80 to 12.81 | 0.10 | 0.00 | 0.713 | Cl 100% |
| 78 | 12.83 to 12.89 | 0.07 | 0.01 | 0.711 | Cl 81% |
| 79 | 13.17 to 13.19 | 0.39 | 0.00 | 0.699 | Be 88% |
| 80 | 13.51 to 13.77 | 0.63 | 0.06 | 0.683 | Be 82% |
| 81 | 13.88 to 14.62 | 0.53 | 0.04 | 0.656 | Be 82% |
| 82 | 15.91 to 16.28 | 0.34 | 0.03 | 0.591 | Be 84% |
| 83 | 16.65 to 17.12 | 0.25 | 0.03 | 0.565 | Be 85% |
| 84 | 17.12 to 17.31 | 0.17 | 0.02 | 0.550 | Be 84% |
| 85 | 17.46 to 17.69 | 0.10 | 0.02 | 0.538 | Be 39% |
| 86 | 17.72 to 17.96 | 0.13 | 0.03 | 0.529 | Be 49% |
| 87 | 17.89 to 18.15 | 0.14 | 0.03 | 0.523 | Be 52% |
| 88 | 18.03 to 18.24 | 0.17 | 0.02 | 0.518 | Be 57% |
| 89 | 18.19 to 18.49 | 0.18 | 0.02 | 0.511 | Be 69% |
| 90 | 18.31 to 18.61 | 0.14 | 0.02 | 0.505 | Be 50% |
| 91 | 18.44 to 18.69 | 0.11 | 0.02 | 0.501 | Si 44% |
| 92 | 18.56 to 19.00 | 0.13 | 0.03 | 0.495 | Be 40% |
| 93 | 18.65 to 19.14 | 0.12 | 0.02 | 0.490 | Si 46% |
| 94 | 18.85 to 19.22 | 0.14 | 0.03 | 0.485 | Si 40% |
| 95 | 19.04 to 19.47 | 0.15 | 0.03 | 0.478 | Be 39% |
| 96 | 19.44 to 19.85 | 0.18 | 0.05 | 0.468 | Be 51% |
| 97 | 19.89 to 20.05 | 0.19 | 0.01 | 0.455 | Be 85% |
| 98 | 20.98 to 21.09 | 0.22 | 0.01 | 0.420 | Be 92% |
| 99 | 21.82 to 22.04 | 0.15 | 0.00 | 0.391 | Be 87% |

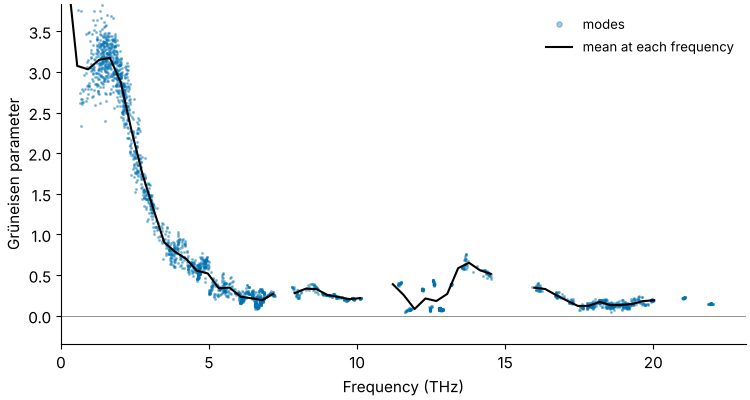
The volume Grüneisen parameters of 2,500 modes of F1 picked at random from the mesh, of which 5 lie outside the plot. A positive one softens as the crystal swells. Modes with a negative one hold 0.0% of the heat capacity at 300 K.

#### Expansion to first order

Warming at a fixed cell builds up a thermal pressure, positive in compression, whose slope with temperature is Σ c·γᵢ/V over the modes, where c is a mode's heat capacity. Letting the cell yield turns that into α = S·Σ c·γ/V. At 300 K, Cv = 2.5295 k per atom and V = 23.649 Å³ per atom, so Cv/V = 1.4768 MPa/K.

| Direction | γ, weighted by heat capacity | Thermal pressure's slope (MPa/K) | α (10⁻⁶/K) |
| --- | --- | --- | --- |
| xx | 1.143 | 1.688 | 34.30 |
| yy | 1.173 | 1.733 | 76.89 |
| zz | 1.282 | 1.893 | 46.28 |
| yz | 0.014 | 0.020 | 27.85 |
| xz | 0.008 | 0.011 | 20.31 |
| xy | −0.004 | −0.005 | 34.05 |

The first three add up to a volume coefficient of 157.5×10⁻⁶/K, and the shears are engineering strains. The tensor's principal values are 26.7, 41.6, 89.3×10⁻⁶/K. Zero-point motion alone swells the static cell by 1.14% in volume. The heat capacity at constant pressure adds T·V·α·C·α, which is 0.1436 k per atom at 300 K.

| T (K) | γ = αBV/Cv | α along a (10⁻⁶/K) | along b | along c | α volume | Volume over the static one (%) | Cp (J/(K mol of atoms)) |
| --- | --- | --- | --- | --- | --- | --- | --- |
| 30 | 2.865 | 13.79 | 42.58 | 27.89 | 72.76 | 1.222 | 4.080 |
| 40 | 2.609 | 18.23 | 54.06 | 36.17 | 94.16 | 1.306 | 5.817 |
| 50 | 2.381 | 21.29 | 61.44 | 41.79 | 108.48 | 1.408 | 7.368 |
| 75 | 1.979 | 25.80 | 71.15 | 49.68 | 128.47 | 1.707 | 10.563 |
| 100 | 1.743 | 28.26 | 75.50 | 53.56 | 138.38 | 2.042 | 12.984 |
| 125 | 1.589 | 29.87 | 77.78 | 55.81 | 144.20 | 2.396 | 14.905 |
| 150 | 1.480 | 31.03 | 79.11 | 57.27 | 148.05 | 2.761 | 16.497 |
| 200 | 1.337 | 32.63 | 80.52 | 59.03 | 152.84 | 3.515 | 19.005 |
| 250 | 1.250 | 33.64 | 81.24 | 60.03 | 155.66 | 4.287 | 20.850 |
| 300 | 1.195 | 34.32 | 81.65 | 60.66 | 157.48 | 5.070 | 22.225 |
| 350 | 1.159 | 34.78 | 81.92 | 61.07 | 158.70 | 5.860 | 23.274 |

Under 30 K the mesh is too coarse for the few modes that count. By 400 K the strain from warming has passed 1.7% in the mean or 3% in one direction, and a theory of first order gives no value.

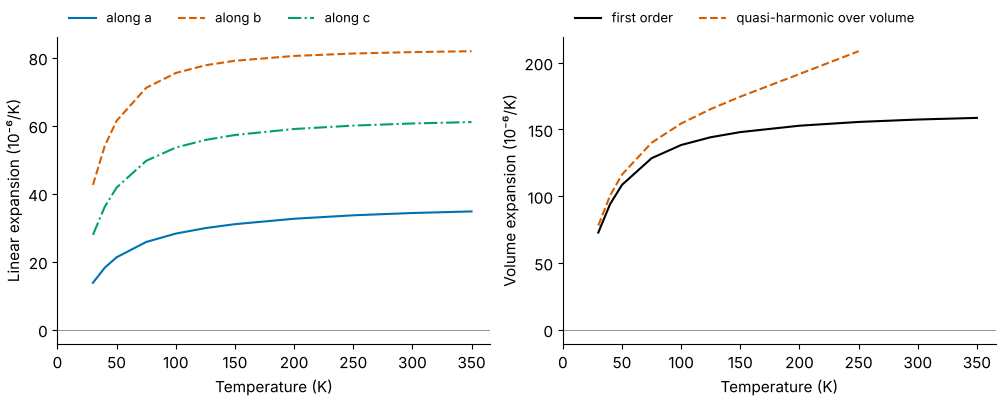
The coefficients of thermal expansion of F1, along the conventional cell's axes to first order (left) and of its volume (right). The first-order curves end before the strain from warming passes 1.7% in the mean or 3% in one direction. The quasi-harmonic curve ends where its least free energy leaves the volumes in the fit, or at 1,000 K.

#### The quasi-harmonic approximation over volume

At each of these volumes the cell's shape and the atoms were relaxed in the static potential, and the phonons were calculated again. Energies are in meV per atom, the static one being measured from the static minimum.

| Change (%) | Volume (Å³/atom) | Static energy | Static pressure (GPa) | Lowest mode (THz) | Mean (THz) | Phonons' free energy at 0 K | 300 K | 600 K | 900 K | In the fit |
| --- | --- | --- | --- | --- | --- | --- | --- | --- | --- | --- |
| −3.5 | 22.821 | 1.14 | 0.465 | 0.15 | 7.933 | 49.21 | 0.37 | −118.44 | −275.38 | yes |
| −2.0 | 23.176 | 0.35 | 0.247 | 0.14 | 7.881 | 48.89 | −0.91 | −120.92 | −279.09 | yes |
| −1.0 | 23.412 | 0.09 | 0.118 | 0.13 | 7.849 | 48.69 | −1.75 | −122.55 | −281.52 | yes |
| 0.0 | 23.649 | 0.00 | 0.000 | 0.11 | 7.818 | 48.50 | −2.58 | −124.17 | −283.93 | yes |
| 1.0 | 23.885 | 0.08 | −0.106 | 0.12 | 7.789 | 48.32 | −3.41 | −125.79 | −286.35 | yes |
| 2.0 | 24.122 | 0.31 | −0.203 | 0.10 | 7.761 | 48.15 | −4.22 | −127.37 | −288.71 | yes |
| 3.5 | 24.476 | 0.90 | −0.329 | 0.08 | 7.722 | 47.90 | −5.40 | −129.66 | −292.12 | yes |
| 5.0 | 24.831 | 1.75 | −0.436 | 0.07 | 7.687 | 47.68 | −6.55 | −131.91 | −295.47 | yes |
| 7.0 | 25.304 | 3.22 | −0.552 | 0.04 | 7.645 | 47.42 | −8.07 | −134.89 | −299.93 | no |
| 9.5 | 25.895 | 5.46 | −0.658 | 0.08i | 7.600 | 47.14 | −9.90 | −138.51 | −305.34 | no |

Modes that are imaginary or under 0.1 THz are left out of the sums, and take their entropy with them. So the fit uses the longest run of volumes round the static one in which a real lowest mode keeps a third of its frequency, the share that is left out changes by under 0.05%, the cell relaxed, and the results lie on smooth curves.

The static energy is fitted by a third-order Birch–Murnaghan curve, which gives the calculated pressures within 0.01 GPa, and the phonons' free energy by a parabola, which misses it at 300 K by at most 0.009 meV per atom. Their sum F is least at the equilibrium volume. There B = V·∂²F/∂V², α = (∂s/∂V)/B with s the entropy, and Cp = Cv + T·V·B·α².

| T (K) | Volume (Å³/atom) | B (GPa) | α volume (10⁻⁶/K) | The same to first order | Cp (J/(K mol of atoms)) |
| --- | --- | --- | --- | --- | --- |
| 0 | 23.9156 | 10.8 | 0.0 | 0.0 | 0.000 |
| 50 | 23.9849 | 10.4 | 116.2 | 108.5 | 7.502 |
| 75 | 24.0623 | 10.1 | 140.1 | 128.5 | 10.684 |
| 100 | 24.1513 | 9.8 | 154.5 | 138.4 | 13.108 |
| 125 | 24.2482 | 9.4 | 165.3 | 144.2 | 15.043 |
| 150 | 24.3518 | 9.1 | 174.6 | 148.1 | 16.661 |
| 200 | 24.5754 | 8.4 | 191.6 | 152.8 | 19.246 |
| 250 | 24.8226 | 7.7 | 208.7 | 155.7 | 21.207 |

By 300 K the least free energy has left the volumes in the fit, and no value is given.

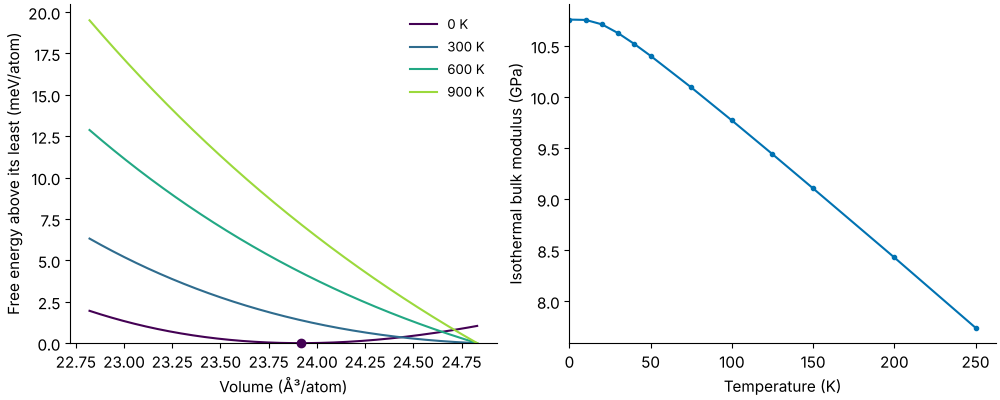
The fitted quasi-harmonic free energy of F1 against volume, each curve measured from its own lowest value, with a dot on each minimum that lies inside the range (left). The bulk modulus is the curvature at the minimum (right).

#### Error bars

The first-order calculation was repeated with a supercell of 792 atoms, a mesh of 10×4×4 and strains of ±1.0%. Its lowest mode is 0.19 THz. At 300 K the two runs give the following.

| Run | α along a (10⁻⁶/K) | along b | along c | α volume | γ = αBV/Cv | Static B (GPa) | Cp (J/(K mol of atoms)) | Entropy (J/(K mol of atoms)) |
| --- | --- | --- | --- | --- | --- | --- | --- | --- |
| Main | 34.32 | 81.65 | 60.66 | 157.48 | 1.20 | 11.21 | 22.23 | 30.53 |
| Repeated | 34.50 | 80.93 | 60.26 | 156.57 | 1.19 | 11.24 | 22.21 | 30.53 |

The route over volume ends at 250 K, so the two theories' difference there is carried to 300 K in proportion to the temperature.

| Value | Source | Arithmetic | Change |
| --- | --- | --- | --- |
| Volume expansion, first order (10⁻⁶/K) | supercell, mesh and strain | 156.57 − 157.48 | −0.91 |
| Volume expansion, first order (10⁻⁶/K) | the two theories | (208.67 − 155.66) × 300/250 | 63.61 |
| Grüneisen parameter, αBV/Cv | supercell, mesh and strain | 1.19 − 1.20 | −0.01 |
| Grüneisen parameter, αBV/Cv | the two theories | 63.61 × 0.0076, which is BV/Cv in 10⁶ K | 0.48 |
| Cp (J/(K mol of atoms)) | supercell, mesh and strain | 22.21 − 22.23 | −0.02 |
| Cp (J/(K mol of atoms)) | the expansion's bar | 2 × 63.62/157.48 × 1.19, which is Cp − Cv | 0.96 |
| Vibrational entropy (J/(K mol of atoms)) | supercell, mesh and strain | 30.53 − 30.53 | 0.00 |
| Static bulk modulus (GPa) | supercell, mesh and strain | 11.24 − 11.21 | 0.03 |

A value's bar is the root of the sum of the squares of its changes, and at least one in the last place that is printed.

### The polymorph's values

| At 300 K | Value | Error bar | The bar covers |
| --- | --- | --- | --- |
| Volume expansion, first order (10⁻⁶/K) | 157.5 | ±63.6 | supercell, mesh and strain; the two theories |
| Grüneisen parameter, αBV/Cv | 1.20 | ±0.48 | supercell, mesh and strain; the two theories |
| Cp (J/(K mol of atoms)) | 22.23 | ±0.96 | supercell, mesh and strain; the expansion's bar |
| Vibrational entropy (J/(K mol of atoms)) | 30.53 | ±0.01 | supercell, mesh and strain |
| Static bulk modulus (GPa) | 11.2 | ±0.1 | supercell, mesh and strain |
| Cp (J/(g K)) | 0.705 | ±0.030 | supercell, mesh and strain; the expansion's bar |
| Debye temperature of the hot limit, from the mean square frequency (K) | 616 | not calculated | nothing |

The linear expansion of F1 at 300 K, to first order and in 10⁻⁶/K, is:

| Run | Along a | Along b | Along c | Least principal value | Middle | Greatest |
| --- | --- | --- | --- | --- | --- | --- |
| Main | 34.3 | 81.7 | 60.7 | 26.7 | 41.6 | 89.3 |
| Repeated with other settings | 34.5 | 80.9 | 60.3 | 27.0 | 40.9 | 88.7 |

As a test, six supercells were drawn from the harmonic phonons' own distribution of displacements, with zero-point motion. This is the rms force that the harmonic constants miss in them, as a share of the whole, at the first of 100, 300 and 600 K where it passes 40%. The test's supercell is smaller than the phonons', and has harmonic constants of its own. A large share need not shift an element's mean frequency much.

| T (K) | All atoms of F1 | Be | Si | Cl | Se |
| --- | --- | --- | --- | --- | --- |
| 600 | 48% | 37% | 37% | 53% | 42% |

No bar covers anharmonicity beyond the quasi-harmonic level or the functional's error. In F1 48% of the rms force at 600 K isn't harmonic, so its values at that temperature and above are rough. No separate long-range electric term is added to the phonons, so the splitting of longitudinal from transverse optical modes is missing at Γ and rough near it. Values above room temperature assume that the phase survives.

## Thermal conductivity of the lattice of polymorph F1

The phonons here are calculated in the learned interatomic potential that was used for the structure search.

Phonons carry heat in two ways. Each mode travels as a particle until it is scattered, which gives κ = Σ c·v·v·τ/V from its heat capacity c, group velocity v and lifetime τ. Where branches lie closer together than their widths, heat also passes between them like a wave. That second part, the coherence, comes from the terms of the Green–Kubo formula that join two different branches at one wave vector, each weighted by a Lorentzian of their difference in frequency with the sum of their widths. It is negligible in simple crystals, but its share grows with temperature, and it can dominate in large or soft cells. Both need the modes' widths, and so the cubic part of the energy.

Polymorph F1's values are those of ordering F1-1 (P1, 33 atoms) alone. It stands for 100% of the weight at 300 K, which is its own and that of any other orderings that weren't calculated and are assigned to it. It is periodic, so disorder among the sites isn't included.

### Polymorph F1

The structure (33 atoms in the primitive cell) is at rest in the potential, and its harmonic constants come from a supercell of 1716 atoms.

#### How anharmonic it is

Six supercells were drawn at each temperature from the harmonic phonons' own distribution of displacements, with zero-point motion and without modes under 0.3 THz. The measure is the rms of the force that the harmonic constants miss, over the rms of the whole force. The test's supercell is smaller than the phonons', and has harmonic constants of its own. Perturbation theory is taken here to be rough where that passes 0.4.

| T (K) | All atoms | Be | Si | Cl | Se |
| --- | --- | --- | --- | --- | --- |
| 100 | 0.227 | 0.265 | 0.170 | 0.233 | 0.174 |
| 300 | 0.310 | 0.281 | 0.264 | 0.335 | 0.287 |
| 600 | 0.476 | 0.367 | 0.369 | 0.530 | 0.415 |

#### Third-order force constants

Each atom of the primitive cell was moved by ±0.03 Å along each axis, together with each atom within 6.17 Å of it, in a supercell of 99 atoms. That took 50,796 supercells. From the force F on a third atom, Φ = −[F(+,+) − F(+,−) − F(−,+) + F(−,−)]/(4h²), where h is the step. The constants were kept for the 31,209 ordered sets of three atoms, the first in the primitive cell, that all lie within that range of one another. They should not depend on the order of the three, and averaging over the orders changed them by 0.37%. They should also sum to zero over any one atom, since moving the whole crystal costs nothing. The cut-off breaks that rule slightly, and restoring it changed them by 0.59%.

#### Widths

A mode decays into two others, or merges with one, at a rate given by the golden rule, and its width is that rate over 2π. The sum runs over a mesh of 144 wave vectors, of which 74 are distinct, with tetrahedra for the conservation of energy. Natural isotopes add a width that doesn't depend on temperature. Widths here are full widths in THz, and a lifetime is τ = 1/(2π × width). These are the optical modes at Γ. The rule fails for a mode that is wider than its frequency, and overstates the isotopes' width in a flat branch. No separate long-range electric term is added to the phonons, so the splitting of longitudinal from transverse optical modes is missing at Γ and rough near it.

| Mode | THz | Width at 100 K | 300 K | 600 K | From isotopes | Lifetime at 300 K (ps) |
| --- | --- | --- | --- | --- | --- | --- |
| 4 | 1.14 | 0.0115 | 0.0369 | 0.0744 | 0.0002 | 4.28 |
| 5 | 1.19 | 0.0132 | 0.0423 | 0.0851 | 0.0002 | 3.75 |
| 6 | 1.27 | 0.0153 | 0.0490 | 0.0986 | 0.0003 | 3.23 |
| 7 | 1.28 | 0.0137 | 0.0441 | 0.0888 | 0.0002 | 3.59 |
| 8 | 1.33 | 0.0121 | 0.0395 | 0.0798 | 0.0005 | 3.98 |
| 9 | 1.43 | 0.0142 | 0.0459 | 0.0925 | 0.0004 | 3.44 |
| 10 | 1.47 | 0.0113 | 0.0365 | 0.0736 | 0.0006 | 4.30 |
| 11 | 1.50 | 0.0129 | 0.0419 | 0.0846 | 0.0007 | 3.74 |
| 12 | 1.55 | 0.0124 | 0.0401 | 0.0808 | 0.0021 | 3.77 |
| 13 | 1.66 | 0.0125 | 0.0410 | 0.0828 | 0.0014 | 3.76 |
| 14 | 1.71 | 0.0158 | 0.0517 | 0.1045 | 0.0006 | 3.04 |
| 15 | 1.74 | 0.0123 | 0.0399 | 0.0805 | 0.0017 | 3.83 |
| 16 | 1.86 | 0.0175 | 0.0567 | 0.1145 | 0.0018 | 2.72 |
| 17 | 1.91 | 0.0148 | 0.0498 | 0.1010 | 0.0027 | 3.03 |
| 18 | 1.98 | 0.0156 | 0.0515 | 0.1043 | 0.0019 | 2.98 |
| 19 | 2.10 | 0.0256 | 0.0842 | 0.1704 | 0.0023 | 1.84 |
| 20 | 2.15 | 0.0296 | 0.0939 | 0.1890 | 0.0011 | 1.68 |
| 21 | 2.16 | 0.0232 | 0.0744 | 0.1500 | 0.0033 | 2.05 |
| 22 | 2.21 | 0.0251 | 0.0835 | 0.1692 | 0.0040 | 1.82 |
| 23 | 2.27 | 0.0286 | 0.0899 | 0.1810 | 0.0027 | 1.72 |
| 24 | 2.46 | 0.0500 | 0.1562 | 0.3141 | 0.0022 | 1.00 |
| 25 | 2.55 | 0.0380 | 0.1269 | 0.2574 | 0.0031 | 1.22 |
| 26 | 2.61 | 0.0390 | 0.1244 | 0.2507 | 0.0057 | 1.22 |
| 27 | 2.69 | 0.0424 | 0.1333 | 0.2684 | 0.0044 | 1.16 |
| 28 | 2.80 | 0.0419 | 0.1322 | 0.2663 | 0.0020 | 1.19 |
| 29 | 2.97 | 0.0521 | 0.1650 | 0.3322 | 0.0013 | 0.957 |
| 30 | 3.14 | 0.0583 | 0.1804 | 0.3626 | 0.0007 | 0.878 |
| 31 | 3.34 | 0.0371 | 0.1153 | 0.2323 | 0.0007 | 1.37 |
| 32 | 3.36 | 0.0335 | 0.1020 | 0.2048 | 0.0003 | 1.55 |
| 33 | 3.60 | 0.0657 | 0.2010 | 0.4050 | 0.0027 | 0.781 |
| 34 | 3.82 | 0.0315 | 0.1003 | 0.2044 | 0.0065 | 1.49 |
| 35 | 3.95 | 0.0344 | 0.1089 | 0.2216 | 0.0076 | 1.37 |
| 36 | 4.12 | 0.0363 | 0.1118 | 0.2251 | 0.0063 | 1.35 |
| 37 | 4.36 | 0.0354 | 0.1107 | 0.2245 | 0.0002 | 1.44 |
| 38 | 4.53 | 0.0321 | 0.0998 | 0.2018 | 0.0043 | 1.53 |
| 39 | 4.60 | 0.0373 | 0.1186 | 0.2409 | 0.0124 | 1.21 |
| 40 | 4.62 | 0.0386 | 0.1226 | 0.2473 | 0.0095 | 1.20 |
| 41 | 4.65 | 0.0386 | 0.1198 | 0.2413 | 0.0398 | 0.997 |
| 42 | 4.72 | 0.0350 | 0.1112 | 0.2249 | 0.0090 | 1.32 |
| 43 | 4.81 | 0.0365 | 0.1151 | 0.2345 | 0.0032 | 1.35 |
| 44 | 4.86 | 0.0542 | 0.1642 | 0.3300 | 0.0225 | 0.852 |
| 45 | 5.00 | 0.0343 | 0.0990 | 0.1978 | 0.0559 | 1.03 |
| 46 | 5.06 | 0.0505 | 0.1540 | 0.3123 | 0.0087 | 0.978 |
| 47 | 5.46 | 0.0416 | 0.1226 | 0.2471 | 0.0124 | 1.18 |
| 48 | 5.58 | 0.0169 | 0.0538 | 0.1110 | 0.0048 | 2.72 |
| 49 | 5.74 | 0.0197 | 0.0689 | 0.1449 | 0.0051 | 2.15 |
| 50 | 5.79 | 0.0216 | 0.0690 | 0.1419 | 0.0040 | 2.18 |
| 51 | 6.00 | 0.0188 | 0.0598 | 0.1233 | 0.0084 | 2.33 |
| 52 | 6.09 | 0.0265 | 0.0776 | 0.1570 | 0.0261 | 1.54 |
| 53 | 6.15 | 0.0202 | 0.0615 | 0.1266 | 0.0270 | 1.80 |
| 54 | 6.36 | 0.0250 | 0.0824 | 0.1739 | 0.0272 | 1.45 |
| 55 | 6.43 | 0.0165 | 0.0507 | 0.1041 | 0.0000 | 3.14 |
| 56 | 6.54 | 0.0332 | 0.0998 | 0.2081 | 0.0079 | 1.48 |
| 57 | 6.56 | 0.0429 | 0.1193 | 0.2407 | 0.2039 | 0.492 |
| 58 | 6.65 | 0.0287 | 0.0775 | 0.1545 | 0.1508 | 0.697 |
| 59 | 6.73 | 0.0283 | 0.0770 | 0.1544 | 0.2327 | 0.514 |
| 60 | 6.75 | 0.0199 | 0.0563 | 0.1143 | 0.1561 | 0.749 |
| 61 | 6.80 | 0.0228 | 0.0732 | 0.1518 | 0.0060 | 2.01 |
| 62 | 6.87 | 0.0302 | 0.0804 | 0.1596 | 0.1959 | 0.576 |
| 63 | 7.14 | 0.0290 | 0.0961 | 0.2026 | 0.0171 | 1.41 |
| 64 | 8.10 | 0.0419 | 0.1286 | 0.2634 | 0.0036 | 1.20 |
| 65 | 8.28 | 0.0264 | 0.1119 | 0.2403 | 0.0000 | 1.42 |
| 66 | 9.08 | 0.0329 | 0.1202 | 0.2555 | 0.0318 | 1.05 |
| 67 | 9.33 | 0.0530 | 0.2475 | 0.5316 | 0.0255 | 0.583 |
| 68 | 9.76 | 0.0259 | 0.1219 | 0.2691 | 0.0031 | 1.27 |
| 69 | 9.87 | 0.0166 | 0.0825 | 0.1900 | 0.1250 | 0.767 |
| 70 | 10.13 | 0.0122 | 0.0548 | 0.1255 | the rule fails | none |
| 71 | 11.37 | 0.0510 | 0.1767 | 0.3720 | 0.0041 | 0.880 |
| 72 | 11.58 | 0.0172 | 0.0422 | 0.0830 | 0.0000 | 3.77 |
| 73 | 12.20 | 0.0720 | 0.2052 | 0.4193 | 0.0228 | 0.698 |
| 74 | 12.45 | 0.0074 | 0.0254 | 0.0538 | 0.0000 | 6.26 |
| 75 | 12.59 | 0.0766 | 0.2254 | 0.4653 | 0.0231 | 0.641 |
| 76 | 12.76 | 0.0076 | 0.0510 | 0.1183 | the rule fails | none |
| 77 | 12.81 | 0.0034 | 0.0298 | 0.0707 | the rule fails | none |
| 78 | 12.83 | 0.0057 | 0.0368 | 0.0853 | the rule fails | none |
| 79 | 13.19 | 0.1269 | 0.3765 | 0.7758 | 0.1537 | 0.300 |
| 80 | 13.63 | 0.0873 | 0.2811 | 0.5803 | 0.0060 | 0.554 |
| 81 | 13.84 | 0.1182 | 0.2955 | 0.5869 | 0.0000 | 0.539 |
| 82 | 16.13 | 0.1262 | 0.2854 | 0.5529 | 0.0036 | 0.551 |
| 83 | 16.70 | 0.1265 | 0.2887 | 0.5572 | 0.0007 | 0.550 |
| 84 | 17.21 | 0.0920 | 0.2050 | 0.3945 | 0.0045 | 0.760 |
| 85 | 17.53 | 0.0491 | 0.1067 | 0.2046 | 0.0810 | 0.848 |
| 86 | 17.91 | 0.0511 | 0.1118 | 0.2138 | 0.0104 | 1.30 |
| 87 | 18.00 | 0.0807 | 0.1582 | 0.2959 | 0.0376 | 0.813 |
| 88 | 18.09 | 0.1423 | 0.2704 | 0.5027 | 0.0085 | 0.571 |
| 89 | 18.25 | 0.0454 | 0.0961 | 0.1825 | 0.0056 | 1.57 |
| 90 | 18.31 | 0.1190 | 0.2300 | 0.4286 | 0.0045 | 0.679 |
| 91 | 18.43 | 0.0373 | 0.0820 | 0.1567 | 0.0330 | 1.38 |
| 92 | 18.54 | 0.0151 | 0.0316 | 0.0598 | 0.0616 | 1.71 |
| 93 | 18.64 | 0.0253 | 0.0506 | 0.0949 | 0.2011 | 0.632 |
| 94 | 18.85 | 0.0950 | 0.1761 | 0.3249 | 0.0178 | 0.821 |
| 95 | 19.05 | 0.0580 | 0.1097 | 0.2030 | 0.0437 | 1.04 |
| 96 | 19.47 | 0.1297 | 0.2238 | 0.4058 | 0.0145 | 0.668 |
| 97 | 19.92 | 0.3919 | 0.6081 | 1.0753 | 0.0055 | 0.259 |
| 98 | 20.99 | 0.0238 | 0.0466 | 0.0863 | 0.0006 | 3.37 |
| 99 | 21.82 | 0.0350 | 0.0630 | 0.1142 | 0.0000 | 2.53 |

Over the whole mesh at 300 K, with the branches numbered by frequency and the means weighted by heat capacity:

| Branch | Mean THz | Heat capacity (kJ/(m³ K)) | Mean speed (km/s) | Mean width (THz) | Particle conductivity (mW/(m K)) |
| --- | --- | --- | --- | --- | --- |
| 1 | 0.80 | 17.5 | 1.186 | 0.0381 | 52.1 |
| 2 | 0.92 | 17.5 | 1.123 | 0.0398 | 48.7 |
| 3 | 1.08 | 17.5 | 0.982 | 0.0416 | 46.7 |
| 4 | 1.18 | 17.6 | 0.633 | 0.0414 | 11.7 |
| 5 | 1.25 | 17.6 | 0.572 | 0.0412 | 9.6 |
| 6 | 1.33 | 17.6 | 0.553 | 0.0408 | 10.2 |
| 7 | 1.39 | 17.6 | 0.462 | 0.0408 | 6.1 |
| 8 | 1.45 | 17.6 | 0.444 | 0.0410 | 6.2 |
| 9 | 1.51 | 17.6 | 0.395 | 0.0416 | 4.5 |
| 10 | 1.56 | 17.6 | 0.326 | 0.0426 | 3.2 |
| 11 | 1.62 | 17.6 | 0.277 | 0.0435 | 2.2 |
| 12 | 1.67 | 17.6 | 0.332 | 0.0443 | 3.1 |
| 13 | 1.72 | 17.6 | 0.294 | 0.0465 | 2.2 |
| 14 | 1.77 | 17.6 | 0.269 | 0.0475 | 1.9 |
| 15 | 1.83 | 17.6 | 0.290 | 0.0500 | 2.1 |
| 16 | 1.89 | 17.6 | 0.241 | 0.0580 | 1.3 |
| 17 | 1.94 | 17.5 | 0.224 | 0.0600 | 1.0 |
| 18 | 2.00 | 17.5 | 0.200 | 0.0643 | 0.7 |
| 19 | 2.05 | 17.5 | 0.266 | 0.0709 | 1.2 |
| 20 | 2.11 | 17.5 | 0.187 | 0.0768 | 0.6 |
| 21 | 2.17 | 17.5 | 0.244 | 0.0838 | 0.8 |
| 22 | 2.23 | 17.5 | 0.264 | 0.0856 | 0.9 |
| 23 | 2.31 | 17.5 | 0.346 | 0.0976 | 1.7 |
| 24 | 2.42 | 17.5 | 0.411 | 0.1205 | 2.4 |
| 25 | 2.50 | 17.5 | 0.407 | 0.1202 | 1.9 |
| 26 | 2.59 | 17.4 | 0.279 | 0.1342 | 0.8 |
| 27 | 2.71 | 17.4 | 0.360 | 0.1342 | 1.3 |
| 28 | 2.83 | 17.4 | 0.508 | 0.1327 | 2.6 |
| 29 | 2.96 | 17.4 | 0.449 | 0.1520 | 1.9 |
| 30 | 3.09 | 17.3 | 0.442 | 0.1693 | 2.5 |
| 31 | 3.36 | 17.3 | 0.583 | 0.1502 | 3.5 |
| 32 | 3.59 | 17.2 | 0.616 | 0.1411 | 4.0 |
| 33 | 3.72 | 17.2 | 0.411 | 0.1601 | 1.3 |
| 34 | 3.85 | 17.1 | 0.289 | 0.1233 | 1.1 |
| 35 | 3.97 | 17.1 | 0.462 | 0.1238 | 2.4 |
| 36 | 4.13 | 17.1 | 0.436 | 0.1254 | 2.2 |
| 37 | 4.30 | 17.0 | 0.206 | 0.1208 | 0.4 |
| 38 | 4.46 | 17.0 | 0.372 | 0.0977 | 2.0 |
| 39 | 4.59 | 16.9 | 0.223 | 0.1254 | 0.9 |
| 40 | 4.64 | 16.9 | 0.102 | 0.1544 | 0.1 |
| 41 | 4.67 | 16.9 | 0.094 | 0.1455 | 0.1 |
| 42 | 4.72 | 16.9 | 0.244 | 0.1261 | 0.6 |
| 43 | 4.83 | 16.8 | 0.316 | 0.1436 | 1.3 |
| 44 | 4.90 | 16.8 | 0.218 | 0.2009 | 0.7 |
| 45 | 5.01 | 16.8 | 0.391 | 0.1394 | 2.4 |
| 46 | 5.10 | 16.7 | 0.223 | 0.1472 | 0.4 |
| 47 | 5.31 | 16.7 | 0.792 | 0.0995 | 9.0 |
| 48 | 5.44 | 16.6 | 0.461 | 0.0906 | 2.6 |
| 49 | 5.58 | 16.6 | 0.554 | 0.0995 | 5.2 |
| 50 | 5.79 | 16.5 | 0.631 | 0.0840 | 6.5 |
| 51 | 6.00 | 16.4 | 0.516 | 0.0702 | 4.5 |
| 52 | 6.10 | 16.4 | 0.248 | 0.0939 | 1.0 |
| 53 | 6.21 | 16.3 | 0.474 | 0.0760 | 3.9 |
| 54 | 6.34 | 16.3 | 0.304 | 0.0798 | 1.4 |
| 55 | 6.47 | 16.2 | 0.216 | 0.1028 | 0.5 |
| 56 | 6.56 | 16.2 | 0.068 | 0.2593 | 0.0 |
| 57 | 6.58 | 16.1 | 0.073 | 0.2455 | 0.0 |
| 58 | 6.64 | 16.1 | 0.108 | 0.2028 | 0.2 |
| 59 | 6.70 | 16.1 | 0.154 | 0.1823 | 0.3 |
| 60 | 6.73 | 16.1 | 0.110 | 0.1639 | 0.1 |
| 61 | 6.76 | 16.1 | 0.089 | 0.1924 | 0.1 |
| 62 | 6.85 | 16.0 | 0.070 | 0.2803 | 0.0 |
| 63 | 7.08 | 15.9 | 0.416 | 0.1382 | 1.3 |
| 64 | 7.96 | 15.5 | 0.599 | 0.1319 | 3.0 |
| 65 | 8.53 | 15.2 | 0.912 | 0.1467 | 5.7 |
| 66 | 8.98 | 14.9 | 0.846 | 0.1348 | 4.8 |
| 67 | 9.35 | 14.7 | 0.562 | 0.1696 | 1.8 |
| 68 | 9.64 | 14.6 | 0.299 | 0.1483 | 0.6 |
| 69 | 9.86 | 14.4 | 0.106 | 0.2488 | 0.1 |
| 70 | 10.11 | 14.3 | 0.050 | the rule fails | 0.0 |
| 71 | 11.43 | 13.5 | 0.145 | 0.2128 | 0.1 |
| 72 | 11.73 | 13.3 | 0.328 | 0.2793 | 0.4 |
| 73 | 12.20 | 13.0 | 0.078 | 0.2468 | 0.0 |
| 74 | 12.47 | 12.8 | 0.117 | 0.9558 | 0.1 |
| 75 | 12.58 | 12.8 | 0.079 | 0.2224 | 0.0 |
| 76 | 12.78 | 12.6 | 0.034 | the rule fails | 0.0 |
| 77 | 12.81 | 12.6 | 0.019 | the rule fails | 0.0 |
| 78 | 12.87 | 12.6 | 0.081 | the rule fails | 0.0 |
| 79 | 13.18 | 12.4 | 0.036 | 0.4039 | 0.0 |
| 80 | 13.61 | 12.1 | 0.345 | 0.2792 | 0.4 |
| 81 | 14.34 | 11.6 | 1.127 | 0.3170 | 4.3 |
| 82 | 16.11 | 10.5 | 0.634 | 0.3476 | 0.8 |
| 83 | 16.82 | 10.0 | 0.864 | 0.3410 | 1.5 |
| 84 | 17.24 | 9.7 | 0.334 | 0.2943 | 0.3 |
| 85 | 17.58 | 9.5 | 0.411 | 0.2387 | 0.4 |
| 86 | 17.82 | 9.4 | 0.376 | 0.1768 | 0.5 |
| 87 | 18.00 | 9.2 | 0.332 | 0.2061 | 0.4 |
| 88 | 18.14 | 9.2 | 0.301 | 0.1844 | 0.3 |
| 89 | 18.33 | 9.0 | 0.387 | 0.2077 | 0.4 |
| 90 | 18.49 | 8.9 | 0.353 | 0.1532 | 0.5 |
| 91 | 18.61 | 8.9 | 0.313 | 0.2068 | 0.4 |
| 92 | 18.78 | 8.8 | 0.495 | 0.1523 | 0.9 |
| 93 | 18.93 | 8.7 | 0.507 | 0.1350 | 1.2 |
| 94 | 19.07 | 8.6 | 0.527 | 0.1714 | 1.2 |
| 95 | 19.29 | 8.5 | 0.654 | 0.4537 | 1.4 |
| 96 | 19.58 | 8.3 | 0.649 | 0.2707 | 1.2 |
| 97 | 19.95 | 8.1 | 0.298 | 0.3222 | 0.2 |
| 98 | 21.04 | 7.4 | 0.147 | 0.0598 | 0.2 |
| 99 | 21.94 | 6.9 | 0.271 | 0.1213 | 0.5 |

The heat capacity comes to 1.48 MJ/(m³ K), and the last column to 0.326 W/(m K). The mean mode moves at 0.37 km/s and has a width of 0.20 THz, against a mean spacing between branches of 22.04/99 = 0.22 THz. Weighted by the particle conductivity, the median speed is 1.18 km/s, the median lifetime 3.8 ps and the median mean free path 3.3 nm.

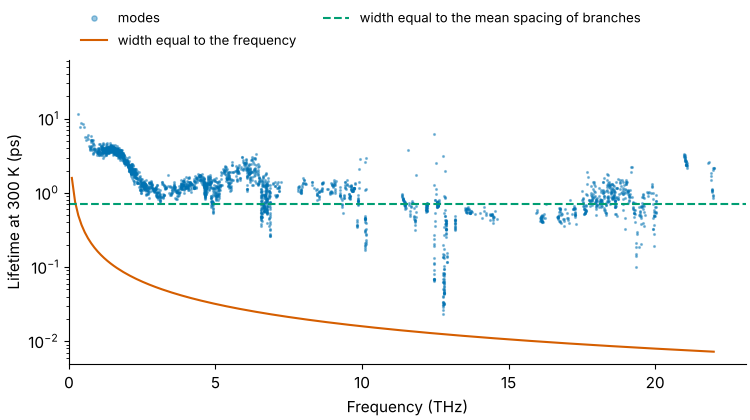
The lifetimes at 300 K of 2,500 modes of F1, picked at random from the mesh's distinct wave vectors. Modes below the dashed line overlap their neighbours, as do some above it where branches crowd. Below the solid line a mode would hardly oscillate, and none of those drawn lies there. The short lifetimes in flat branches from 10.1 THz up are probably artefacts of the rule for isotopes, which fails there.

#### The conductivity

Conductivities are in W/(m K). x, y and z are the Cartesian axes in which the conventional cell's unit vectors are a = (1.000, 0.000, 0.000), b = (0.186, 0.982, 0.000), c = (0.227, 0.255, 0.940).

| T (K) | xx | yy | zz | yz | xz | xy | Mean as particles | Mean between branches | Mean in total | Width ÷ frequency, capped at 100%, mean by heat capacity |
| --- | --- | --- | --- | --- | --- | --- | --- | --- | --- | --- |
| 50 | 2.090 | 1.286 | 1.571 | −0.249 | 0.023 | −0.168 | 1.599 | 0.049 | 1.649 | 0.5% |
| 100 | 1.091 | 0.776 | 0.987 | −0.288 | 0.086 | −0.140 | 0.839 | 0.112 | 0.951 | 0.9% |
| 150 | 0.806 | 0.633 | 0.815 | −0.284 | 0.095 | −0.124 | 0.594 | 0.157 | 0.751 | 1.3% |
| 200 | 0.675 | 0.565 | 0.728 | −0.272 | 0.095 | −0.113 | 0.464 | 0.192 | 0.656 | 1.7% |
| 300 | 0.555 | 0.502 | 0.642 | −0.251 | 0.092 | −0.100 | 0.326 | 0.241 | 0.566 | 2.4% |
| 400 | 0.499 | 0.473 | 0.600 | −0.237 | 0.090 | −0.093 | 0.251 | 0.273 | 0.524 | 3.1% |
| 500 | 0.467 | 0.457 | 0.575 | −0.227 | 0.089 | −0.089 | 0.205 | 0.295 | 0.500 | 3.8% |
| 600 | 0.446 | 0.445 | 0.559 | −0.219 | 0.087 | −0.086 | 0.173 | 0.311 | 0.483 | 4.6% |
| 750 | 0.426 | 0.435 | 0.542 | −0.209 | 0.085 | −0.083 | 0.140 | 0.328 | 0.467 | 5.7% |
| 900 | 0.414 | 0.428 | 0.530 | −0.201 | 0.083 | −0.080 | 0.117 | 0.340 | 0.457 | 6.8% |

At 300 K the principal values are 0.309, 0.503 and 0.887, and the terms between branches give 43% of the mean. From 300 to 600 K the mean goes as T to the power −0.23, where particles with a classical heat capacity would give −1. The value at 50 K hangs on few modes, and is the least sure.

With the heat capacity C, the mean conductivity gives the diffusivity κ/C, which sets how fast a change of temperature spreads, and the effusivity √(κC), which sets how much heat a surface takes up.

| T (K) | κ (W/(m K)) | C (MJ/(m³ K)) | Diffusivity (mm²/s) | Effusivity (W √s/(m² K)) |
| --- | --- | --- | --- | --- |
| 100 | 0.951 | 0.890 | 1.07 | 920 |
| 300 | 0.566 | 1.48 | 0.384 | 910 |
| 600 | 0.483 | 1.67 | 0.290 | 900 |

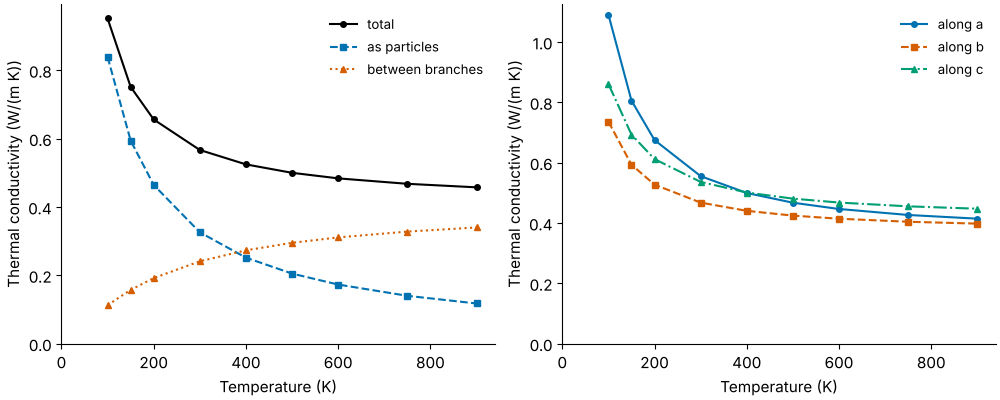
The lattice's thermal conductivity of F1, from the first run (on a mesh, with Lorentzian lines), as the mean over directions with its two parts (left), and in total along the conventional cell's axes (right).

#### Which phonons carry it

| Frequency (THz) | Particle conductivity at 300 K (mW/(m K)) |
| --- | --- |
| 0.00 to 1.10 | 145.0 |
| 1.10 to 2.20 | 71.1 |
| 2.20 to 3.31 | 17.0 |
| 3.31 to 4.41 | 14.0 |
| 4.41 to 5.51 | 19.1 |
| 5.51 to 6.61 | 23.8 |
| 6.61 to 7.72 | 2.0 |
| 7.72 to 8.82 | 8.9 |
| 8.82 to 9.92 | 7.0 |
| 9.92 to 11.02 | 0.0 |
| 11.02 to 12.12 | 0.5 |
| 12.12 to 13.23 | 0.1 |
| 13.23 to 14.33 | 3.1 |
| 14.33 to 15.43 | 1.6 |
| 15.43 to 16.53 | 0.8 |
| 16.53 to 17.64 | 2.1 |
| 17.64 to 18.74 | 3.0 |
| 18.74 to 19.84 | 5.6 |
| 19.84 to 20.94 | 0.2 |
| 20.94 to 22.04 | 0.7 |

| Mean free path up to (nm) | Share of the particle conductivity |
| --- | --- |
| 0.24 | 0.8% |
| 0.48 | 4.1% |
| 0.96 | 14.1% |
| 1.9 | 33.9% |
| 3.9 | 54.2% |
| 7.7 | 69.6% |
| 15 | 86.9% |

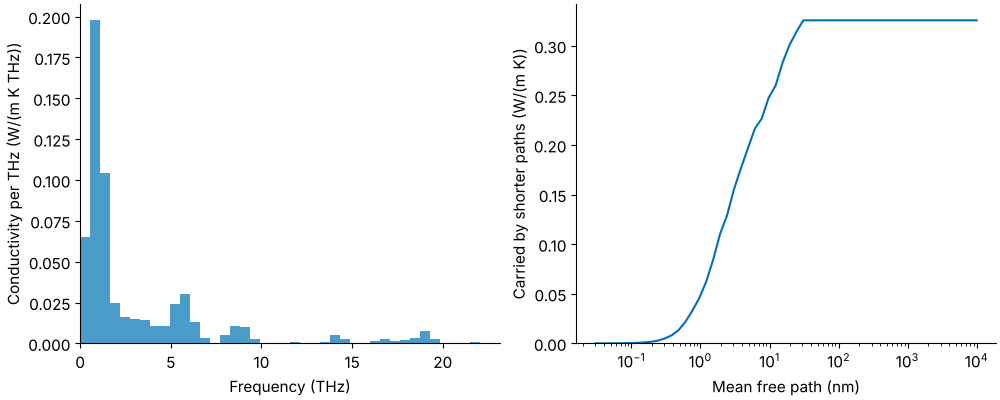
Which phonons of F1 carry the particle part of the conductivity at 300 K, by frequency (left) and accumulated over mean free path (right). Half of it comes from under 1.2 THz, and half from paths shorter than 3.3 nm.

Walls a distance L apart add a rate of about v/L to each mode. This is the mean conductivity with them, taking the terms between branches as unchanged, beside that of an isotopically pure crystal.

| T (K) | Large crystal | L = 10 nm | L = 30 nm | L = 100 nm | L = 1,000 nm | No isotopes |
| --- | --- | --- | --- | --- | --- | --- |
| 100 | 0.951 | 0.472 | 0.650 | 0.809 | 0.932 | 1.000 |
| 300 | 0.566 | 0.466 | 0.517 | 0.548 | 0.564 | 0.582 |
| 600 | 0.483 | 0.450 | 0.469 | 0.478 | 0.483 | 0.490 |

#### Convergence

At 300 K, as means over directions in W/(m K):

| Run | Wave vectors | Range of the constants (Å) | As particles | Between branches | Total |
| --- | --- | --- | --- | --- | --- |
| Main | 144 | 6.17 | 0.326 | 0.241 | 0.566 |
| Coarser mesh | 63 | 6.17 | 0.306 | 0.240 | 0.546 |
| Coarser mesh and shorter range | 63 | 5.04 | 0.324 | 0.239 | 0.563 |

The runs' differences give an error bar on the mean at 300 K. Where the finer mesh gives more, what a mesh misses is taken to go as its spacing.

| Source | Arithmetic | Change (W/(m K)) |
| --- | --- | --- |
| Mesh, carried on to an endless one | (0.566 − 0.546)/(∛(144/63) − 1) | 0.063 |
| Range of the constants | 0.563 − 0.546 | 0.017 |

The root of the sum of their squares is 0.065 W/(m K).

A finite mesh misses the longest sound waves, and relaxation times treat collisions that keep the crystal momentum as if they resisted the flow. Both tend to make the value too low, and leaving out four-phonon scattering and defects makes it too high.

### The polymorph's values

At 300 K the mean is 0.57 ± 0.07 W/(m K). That bar is the mean's alone, and covers the mesh and the range of the third-order constants, but those constants weren't tested against DFT for F1. It doesn't cover the harmonic supercell's size, four-phonon scattering, the shift of frequencies with temperature or defects, which may matter more.

At 300 K F1 conducts 0.555, 0.467 and 0.536 W/(m K) along its conventional axes a, b and c. Half of its particle part comes from mean free paths under 3.3 nm, and grains of 30 nm would bring the mean down to 0.517 W/(m K).

The formula for the coherence counts beating within one layer, chain or molecular unit as flow, even where no force joins that unit to the next. So it can overstate the conductivity across weak bonds, and with it the mean, which the bar doesn't cover. In F1 48% of the rms force at 600 K isn't harmonic, so its values at that temperature and above are rough. No separate long-range electric term is added to the phonons, so the splitting of longitudinal from transverse optical modes is missing at Γ and rough near it. The values are for a perfect crystal, and assume that the phase survives at each temperature.



Further known sources of error: the mesh of k-points or wave vectors.

## Inelastic neutron scattering of polymorph F1

The phonons here are calculated in the learned interatomic potential that was used for the structure search.

A neutron that creates a phonon loses that phonon's energy, so the scattering at each momentum transfer Q maps the spectrum. For one mode of angular frequency ω and eigenvector e, the strength is |Σ b·exp(−Q·U·Q/2)·(Q·e)/√m|²·(n + 1)·ħ/(2ω). Σ runs over the primitive cell's N atoms, b is the natural element's coherent scattering length in pymatgen's table, U the atom's mean square displacement, m its mass and n the mode's occupation. The dynamical matrix is taken at Q with the atoms' positions in its phases, so e already holds the phase factor through which the atoms interfere. S(Q, E) is the sum of the strengths in an energy bin, averaged over the directions of Q, and divided by N and by the bin's width. Modes under 0.1 THz are left out.

Polymorph F1's values are those of ordering F1-1 (P1, 33 atoms) alone. It stands for 100% of the weight at 300 K, which is its own and that of any other orderings that weren't calculated and are assigned to it. It is periodic, so disorder among the sites isn't included.

### Polymorph F1

The phonons are the learned potential's, from a supercell of 1716 atoms. In each of 40 shells of Q, 0.25 1/Å thick, 100 vectors were drawn at random. The table gives S(Q, E) in thousandths of fm² per meV and atom, averaged over ranges of Q in 1/Å. Empty rows are skipped. Below the optical modes the scattering comes from few of the vectors, and is the least sure. Warming fills the low modes, but its thermal factor also weakens every one-phonon line, so the warm spectrum can lie under the cold one at high energies.

| Energy (meV) | 20 K, Q 0 to 2 | 20 K, Q 2 to 4 | 20 K, Q 4 to 6 | 20 K, Q 6 to 8 | 20 K, Q 8 to 10 | 300 K, Q 2 to 10 |
| --- | --- | --- | --- | --- | --- | --- |
| 0.0 to 2.4 | 4.2 | 44.8 | 149.5 | 211.2 | 341.1 | 526.3 |
| 2.4 to 4.7 | 15.1 | 165.2 | 367.0 | 751.1 | 978.5 | 1061.8 |
| 4.7 to 7.1 | 38.1 | 326.4 | 778.2 | 1413.9 | 1902.1 | 1344.1 |
| 7.1 to 9.5 | 33.6 | 245.4 | 593.2 | 1083.3 | 1470.8 | 786.0 |
| 9.5 to 11.9 | 13.5 | 105.5 | 251.9 | 454.5 | 612.3 | 306.7 |
| 11.9 to 14.2 | 5.7 | 51.1 | 113.8 | 206.2 | 293.4 | 128.9 |
| 14.2 to 16.6 | 6.2 | 64.4 | 139.0 | 262.8 | 359.6 | 148.9 |
| 16.6 to 19.0 | 5.1 | 42.7 | 103.5 | 194.8 | 244.9 | 93.1 |
| 19.0 to 21.3 | 11.4 | 81.7 | 200.1 | 354.4 | 466.7 | 133.3 |
| 21.3 to 23.7 | 3.0 | 34.9 | 73.8 | 143.4 | 196.6 | 63.1 |
| 23.7 to 26.1 | 3.1 | 34.8 | 76.0 | 146.0 | 204.5 | 60.0 |
| 26.1 to 28.4 | 7.1 | 66.4 | 146.1 | 280.6 | 369.2 | 92.6 |
| 28.4 to 30.8 | 0.8 | 8.0 | 18.1 | 37.7 | 50.7 | 15.2 |
| 30.8 to 33.2 | 0.6 | 5.5 | 13.0 | 24.0 | 36.0 | 9.6 |
| 33.2 to 35.6 | 0.9 | 6.3 | 13.6 | 24.8 | 36.9 | 9.8 |
| 35.6 to 37.9 | 1.4 | 8.2 | 18.6 | 36.0 | 48.6 | 13.2 |
| 37.9 to 40.3 | 2.0 | 11.1 | 27.5 | 48.8 | 65.0 | 17.6 |
| 40.3 to 42.7 | 2.3 | 10.4 | 27.2 | 46.7 | 63.5 | 16.0 |
| 45.0 to 47.4 | 1.1 | 6.3 | 20.0 | 28.6 | 36.3 | 11.1 |
| 47.4 to 49.8 | 1.4 | 5.8 | 16.8 | 28.1 | 38.6 | 9.2 |
| 49.8 to 52.1 | 3.8 | 19.1 | 55.9 | 89.3 | 122.0 | 30.4 |
| 52.1 to 54.5 | 3.2 | 14.1 | 37.2 | 60.1 | 86.6 | 16.7 |
| 54.5 to 56.9 | 2.0 | 12.6 | 37.9 | 53.3 | 80.4 | 21.3 |
| 56.9 to 59.3 | 0.3 | 3.0 | 7.0 | 10.1 | 16.8 | 4.5 |
| 59.3 to 61.6 | 1.0 | 5.6 | 13.8 | 20.3 | 31.9 | 8.9 |
| 64.0 to 66.4 | 0.1 | 1.3 | 4.2 | 5.6 | 8.0 | 2.3 |
| 66.4 to 68.7 | 0.8 | 5.8 | 14.9 | 24.6 | 36.6 | 9.4 |
| 68.7 to 71.1 | 1.0 | 7.9 | 21.7 | 32.4 | 46.9 | 12.5 |
| 71.1 to 73.5 | 1.7 | 10.1 | 27.5 | 38.8 | 60.8 | 15.0 |
| 73.5 to 75.8 | 2.6 | 15.1 | 42.1 | 62.4 | 87.8 | 21.3 |
| 75.8 to 78.2 | 2.4 | 14.1 | 37.9 | 57.7 | 88.7 | 19.9 |
| 78.2 to 80.6 | 1.8 | 8.5 | 22.2 | 36.0 | 54.8 | 12.0 |
| 80.6 to 83.0 | 1.8 | 8.6 | 23.3 | 36.8 | 56.0 | 13.3 |
| 85.3 to 87.7 | 1.8 | 4.9 | 14.1 | 23.7 | 36.4 | 8.6 |
| 90.1 to 92.4 | 1.2 | 5.3 | 13.7 | 21.5 | 31.9 | 7.4 |

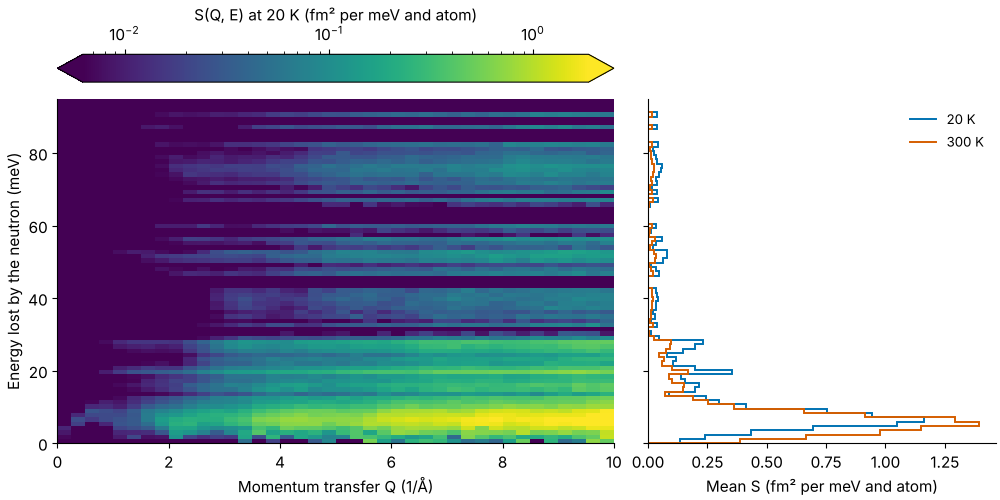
The coherent one-phonon scattering by a powder of F1 at 20 K (left, on a logarithmic scale), and its mean over Q from 2 to 10 1/Å at two temperatures (right). The speckle comes from sampling 100 vectors in each shell of Q.

These are the peaks of the mean spectrum at 20 K. A peak is a bin, 1.19 meV wide, that stands over three combined standard errors above the dip between it and any higher one. The search starts after the first bin that lies wholly above 0.1 THz, and at most the ten highest are listed.

| Energy (meV) | THz | S (fm² per meV and atom) | Standard error of S over ten batches of directions |
| --- | --- | --- | --- |
| 6.5 | 1.58 | 1.1635 | ±0.0077 |
| 16.0 | 3.87 | 0.2166 | ±0.0050 |
| 19.6 | 4.73 | 0.3543 | ±0.0020 |
| 23.1 | 5.59 | 0.1179 | ±0.0030 |
| 27.9 | 6.73 | 0.2334 | ±0.0032 |
| 46.8 | 11.32 | 0.0456 | ±0.0014 |
| 51.6 | 12.47 | 0.0815 | ±0.0014 |
| 56.3 | 13.61 | 0.0567 | ±0.0014 |
| 76.4 | 18.48 | 0.0600 | ±0.0010 |
| 82.4 | 19.92 | 0.0416 | ±0.0006 |

### Limits

As a test, six supercells were drawn from the harmonic phonons' own distribution of displacements, with zero-point motion. This is the rms force that the harmonic constants miss in them, as a share of the whole, at the first of 100, 300 and 600 K where it passes 40%. The test's supercell is smaller than the phonons', and has harmonic constants of its own. A large share need not shift an element's mean frequency much.

| T (K) | All atoms of F1 | Be | Si | Cl | Se |
| --- | --- | --- | --- | --- | --- |
| 600 | 48% | 37% | 37% | 53% | 42% |

The bars cover the sampling alone. Incoherent scattering, absorption, scattering by several phonons and the modes' widths are left out, as is which Q and E an instrument can reach. In F1 48% of the rms force at 600 K isn't harmonic, so its values at that temperature and above are rough. No separate long-range electric term is added to the phonons, so the splitting of longitudinal from transverse optical modes is missing at Γ and rough near it.

## Powder patterns and thermal motion of polymorph F1

DFT here is VASP in r²SCAN+rVV10.

The phonons here are calculated in the learned interatomic potential that was used for the structure search.

A powder pattern is how a laboratory would recognise the phase. The lines' places follow from the cell by Bragg's law, λ = 2d sin θ, and their strengths from the structure factor F = Σ f·exp(−2π² g·U·g)·exp(2πi g·r), summed over the atoms. Here g is the reciprocal vector of length 1/d, r an atom's place, U its tensor of mean square displacements, and f its scattering strength. For X-rays f starts at the atomic number and falls with sin θ/λ, and for neutrons it's a fixed length, which doesn't grow with the atomic number. Both come from standard tables for neutral, natural atoms. The wavelength is set to λ = 1.5406 Å (copper Kα₁) throughout.

Polymorph F1's values are those of ordering F1-1 (P1, 33 atoms) alone. It stands for 100% of the weight at 300 K, which is its own and that of any other orderings that weren't calculated and are assigned to it. It is periodic, so disorder among the sites isn't included.

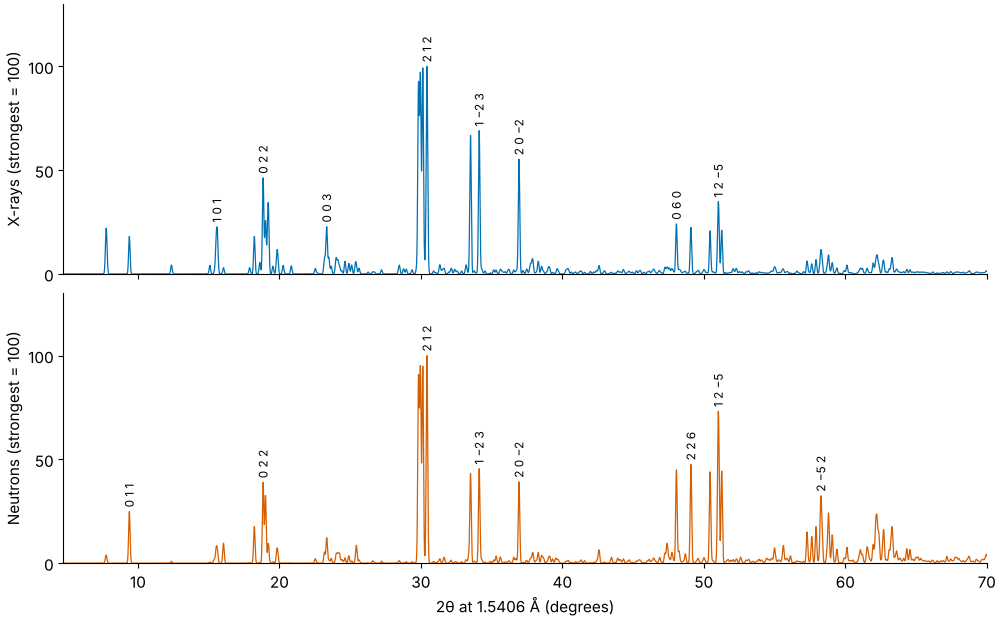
The calculated powder pattern of F1, for X-rays (top) and neutrons (bottom). Lines are given a full width of 0.12°, and some strong peaks are labelled, in the conventional cell of F1, by the reflection that adds the most at their top.

### Polymorph F1

DFT's static cell, in P1, has a = 6.018, b = 11.710 and c = 11.959 Å, with α = 73.1°, β = 76.9° and γ = 79.3°. The thermal strain comes from the learned potential's phonons in twelve strained cells. To first order it is the elastic compliance times Σ E·γ/V, where E is a mode's energy with its zero-point part, γ its Grüneisen tensor and V the volume. At 300 K that gives 1.16%, 2.52% and 1.93% along a, b and c. The cell then has a = 6.088, b = 12.005 and c = 12.190 Å, with α = 72.5°, β = 76.5° and γ = 78.9°, which is 5.1% larger in volume. The fractional coordinates are left as DFT's.

#### Thermal motion

An atom of mass m has U = Σ E·e·e*/(m·ω²), averaged over the mesh's wave vectors and summed over the branches, where E is a mode's energy with its zero-point part and e the atom's part of its eigenvector. These come from the learned potential's harmonic phonons, on a mesh of 12×6×6. A finite mesh misses a little of the longest waves' motion. At 300 K the distinct sites have the following, in Å², with B = 8π²U for the mean.

| Element and Wyckoff letter | x | y | z | Least U | Middle | Greatest | Mean U | B |
| --- | --- | --- | --- | --- | --- | --- | --- | --- |
| Be a | 0.2460 | 0.9622 | 0.0491 | 0.0170 | 0.0227 | 0.0247 | 0.0215 | 1.70 |
| Be a | 0.7291 | 0.4397 | 0.5633 | 0.0182 | 0.0284 | 0.0314 | 0.0260 | 2.05 |
| Be a | 0.5610 | 0.6110 | 0.3926 | 0.0177 | 0.0282 | 0.0305 | 0.0255 | 2.01 |
| Be a | 0.7195 | 0.1150 | 0.0107 | 0.0194 | 0.0200 | 0.0249 | 0.0214 | 1.69 |
| Be a | 0.9186 | 0.2605 | 0.7225 | 0.0192 | 0.0235 | 0.0284 | 0.0237 | 1.87 |
| Be a | 0.4024 | 0.7809 | 0.2215 | 0.0174 | 0.0268 | 0.0289 | 0.0244 | 1.92 |
| Si a | 0.2216 | 0.4689 | 0.0389 | 0.0211 | 0.0240 | 0.0276 | 0.0242 | 1.91 |
| Si a | 0.8811 | 0.7986 | 0.7070 | 0.0223 | 0.0248 | 0.0307 | 0.0260 | 2.05 |
| Cl a | 0.9530 | 0.9650 | 0.9925 | 0.0168 | 0.0229 | 0.0292 | 0.0230 | 1.81 |
| Cl a | 0.7766 | 0.4583 | 0.3819 | 0.0214 | 0.0239 | 0.0498 | 0.0317 | 2.50 |
| Cl a | 0.0650 | 0.3217 | 0.1391 | 0.0250 | 0.0291 | 0.0531 | 0.0357 | 2.82 |
| Cl a | 0.4129 | 0.1054 | 0.9636 | 0.0172 | 0.0216 | 0.0419 | 0.0269 | 2.12 |
| Cl a | 0.0066 | 0.6172 | 0.0639 | 0.0240 | 0.0435 | 0.0496 | 0.0390 | 3.08 |
| Cl a | 0.6810 | 0.1265 | 0.1779 | 0.0194 | 0.0280 | 0.0413 | 0.0296 | 2.33 |
| Cl a | 0.5181 | 0.4645 | 0.0922 | 0.0216 | 0.0433 | 0.0517 | 0.0389 | 3.07 |
| Cl a | 0.1814 | 0.9352 | 0.2340 | 0.0198 | 0.0216 | 0.0329 | 0.0248 | 1.96 |
| Cl a | 0.2719 | 0.6285 | 0.3236 | 0.0225 | 0.0230 | 0.0434 | 0.0296 | 2.34 |
| Cl a | 0.1324 | 0.1267 | 0.6924 | 0.0240 | 0.0316 | 0.0415 | 0.0324 | 2.56 |
| Cl a | 0.4318 | 0.9823 | 0.4623 | 0.0216 | 0.0403 | 0.0448 | 0.0355 | 2.81 |
| Cl a | 0.6889 | 0.7651 | 0.2888 | 0.0196 | 0.0242 | 0.0414 | 0.0284 | 2.24 |
| Cl a | 0.9207 | 0.1322 | 0.4403 | 0.0230 | 0.0389 | 0.0482 | 0.0367 | 2.90 |
| Cl a | 0.9429 | 0.7958 | 0.5335 | 0.0267 | 0.0534 | 0.0586 | 0.0463 | 3.65 |
| Cl a | 0.3665 | 0.2765 | 0.3875 | 0.0262 | 0.0397 | 0.0429 | 0.0363 | 2.86 |
| Cl a | 0.5055 | 0.5946 | 0.5684 | 0.0229 | 0.0241 | 0.0420 | 0.0296 | 2.34 |
| Cl a | 0.6083 | 0.2865 | 0.6600 | 0.0200 | 0.0238 | 0.0438 | 0.0292 | 2.31 |
| Cl a | 0.4512 | 0.8025 | 0.0446 | 0.0190 | 0.0234 | 0.0374 | 0.0266 | 2.10 |
| Cl a | 0.7380 | 0.6498 | 0.8067 | 0.0257 | 0.0382 | 0.0538 | 0.0392 | 3.10 |
| Cl a | 0.0180 | 0.4302 | 0.6236 | 0.0202 | 0.0230 | 0.0492 | 0.0308 | 2.43 |
| Cl a | 0.6619 | 0.9469 | 0.7277 | 0.0264 | 0.0440 | 0.0529 | 0.0411 | 3.24 |
| Cl a | 0.2812 | 0.4631 | 0.8684 | 0.0256 | 0.0464 | 0.0525 | 0.0415 | 3.28 |
| Cl a | 0.1812 | 0.7993 | 0.7547 | 0.0226 | 0.0438 | 0.0603 | 0.0422 | 3.33 |
| Cl a | 0.8361 | 0.2674 | 0.8989 | 0.0197 | 0.0242 | 0.0305 | 0.0248 | 1.96 |
| Se a | 0.2714 | 0.1305 | 0.3418 | 0.0205 | 0.0238 | 0.0257 | 0.0233 | 1.84 |

| T (K) | Mean U of Be | Mean U of Si | Mean U of Cl | Mean U of Se |
| --- | --- | --- | --- | --- |
| 0 | 0.0055 | 0.0032 | 0.0046 | 0.0024 |
| 100 | 0.0102 | 0.0092 | 0.0120 | 0.0082 |
| 200 | 0.0168 | 0.0170 | 0.0225 | 0.0157 |
| 300 | 0.0237 | 0.0251 | 0.0333 | 0.0233 |
| 400 | 0.0309 | 0.0332 | 0.0442 | 0.0310 |
| 600 | 0.0455 | 0.0495 | 0.0661 | 0.0464 |
| 900 | 0.0676 | 0.0741 | 0.0990 | 0.0696 |

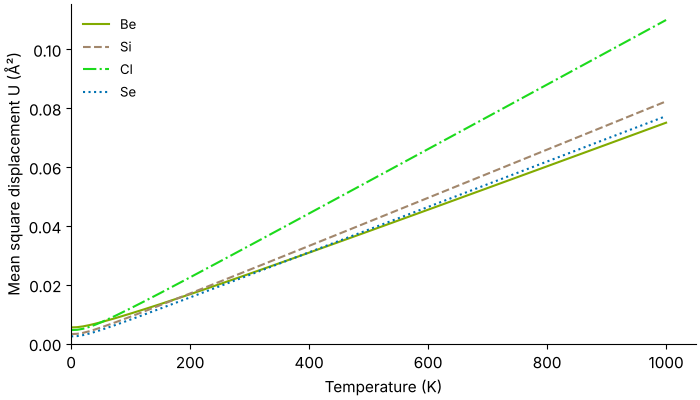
The harmonic mean square displacement along one direction in F1, averaged over directions and over each element's atoms. What remains at 0 K is zero-point motion.

#### The strongest X-ray line, worked through

For 2 1 2, d = 2.9354 Å, so 2θ = 30.43° and sin θ/λ = 0.1703 per Å. Each element's sum is over its atoms in the calculated cell of 33, and holds their phases and thermal factors.

| Element | f (electrons) | Sum, real part | Imaginary part |
| --- | --- | --- | --- |
| Be | 2.27 | −1.741 | −0.788 |
| Si | 10.28 | 1.885 | −0.211 |
| Cl | 12.92 | 2.532 | −21.036 |
| Se | 28.24 | −0.591 | 0.745 |

Adding f times each sum gives |F| = 256.7 electrons. The line's strength is |F|² times the number of equivalent reflections, 2, times the Lorentz and polarisation factor (1 + cos²2θ)/(sin²θ·cos θ) = 26.2. Neutrons have the same form without the factor 1 + cos²2θ.

#### Lines

From 2θ = 3.1° to 70°, 233 distinct reflections reach 1% of the strongest for X-rays or for neutrons. These are the 150 strongest. Reflections that overlap are listed apart.

| h k l | d (Å) | 2θ (°) | Equivalents | X-ray F (electrons) | X-ray strength (strongest = 100) | Neutron F (fm) | Neutron strength (strongest = 100) |
| --- | --- | --- | --- | --- | --- | --- | --- |
| 0 0 1 | 11.4225 | 7.73 | 2 | 22.4 | 12.6 | 8.8 | 2.7 |
| 0 1 0 | 11.3502 | 7.78 | 2 | 22.8 | 12.9 | 6.9 | 1.7 |
| 0 1 1 | 9.4091 | 9.39 | 2 | 33.0 | 18.6 | 32.3 | 25.1 |
| 0 1 −1 | 7.1505 | 12.37 | 2 | 21.3 | 4.4 | 8.0 | 0.9 |
| 1 0 0 | 5.8686 | 15.08 | 2 | 25.6 | 4.3 | 7.6 | 0.6 |
| 0 2 1 | 5.7306 | 15.45 | 2 | 17.2 | 1.8 | 6.1 | 0.3 |
| 1 1 1 | 5.6992 | 15.54 | 2 | 49.3 | 15.0 | 24.8 | 5.5 |
| 0 2 0 | 5.6751 | 15.60 | 2 | 20.8 | 2.6 | 6.4 | 0.4 |
| 1 0 1 | 5.6684 | 15.62 | 2 | 48.8 | 14.5 | 24.2 | 5.2 |
| 1 1 0 | 5.5189 | 16.05 | 2 | 23.2 | 3.1 | 34.1 | 9.7 |
| 1 −1 0 | 4.9529 | 17.89 | 2 | 26.0 | 3.1 | 5.7 | 0.2 |
| 1 0 −1 | 4.8635 | 18.23 | 2 | 64.7 | 18.6 | 52.3 | 17.8 |
| 1 1 2 | 4.7634 | 18.61 | 2 | 36.7 | 5.7 | 6.6 | 0.3 |
| 0 2 2 | 4.7045 | 18.85 | 2 | 107.1 | 47.5 | 80.1 | 39.1 |
| 1 2 1 | 4.6637 | 19.01 | 2 | 79.9 | 26.0 | 73.9 | 32.7 |
| 0 1 −2 | 4.6283 | 19.16 | 2 | 57.3 | 13.2 | 15.1 | 1.3 |
| 0 2 −1 | 4.6138 | 19.22 | 2 | 65.6 | 17.1 | 27.0 | 4.3 |
| 1 −1 1 | 4.6135 | 19.22 | 2 | 52.0 | 10.7 | 28.0 | 4.6 |
| 1 0 2 | 4.5390 | 19.54 | 2 | 31.6 | 3.8 | 11.0 | 0.7 |
| −1 1 1 | 4.4777 | 19.81 | 2 | 44.9 | 7.5 | 29.7 | 4.9 |
| 1 1 −1 | 4.4630 | 19.88 | 2 | 44.5 | 7.3 | 27.9 | 4.3 |
| 1 2 0 | 4.3789 | 20.26 | 2 | 34.4 | 4.2 | 3.3 | 0.1 |
| 1 2 2 | 4.2590 | 20.84 | 2 | 34.6 | 4.0 | 4.5 | 0.1 |
| 0 1 3 | 3.9421 | 22.54 | 2 | 30.8 | 2.7 | 22.5 | 2.2 |
| 1 −2 0 | 3.8343 | 23.18 | 2 | 51.0 | 7.0 | 36.0 | 5.3 |
| 1 −1 2 | 3.8200 | 23.27 | 2 | 38.1 | 3.9 | 8.2 | 0.3 |
| 0 0 3 | 3.8075 | 23.34 | 2 | 91.0 | 22.0 | 55.2 | 12.3 |
| 0 3 0 | 3.7834 | 23.50 | 2 | 55.1 | 8.0 | 19.3 | 1.5 |
| 1 0 −2 | 3.7570 | 23.66 | 2 | 38.3 | 3.8 | 24.5 | 2.4 |
| 1 1 3 | 3.7092 | 23.97 | 2 | 34.2 | 2.9 | 15.0 | 0.9 |
| −1 2 1 | 3.7012 | 24.02 | 2 | 48.1 | 5.8 | 32.3 | 4.0 |
| 1 2 −1 | 3.6846 | 24.13 | 2 | 49.3 | 6.0 | 33.4 | 4.2 |
| −1 1 2 | 3.6683 | 24.24 | 2 | 39.0 | 3.7 | 34.3 | 4.4 |
| 1 3 1 | 3.6110 | 24.63 | 2 | 51.5 | 6.3 | 26.3 | 2.5 |
| 1 −2 1 | 3.5722 | 24.91 | 2 | 47.3 | 5.2 | 28.4 | 2.9 |
| 1 2 3 | 3.5441 | 25.11 | 2 | 44.1 | 4.4 | 17.0 | 1.0 |
| 1 0 3 | 3.5075 | 25.37 | 2 | 45.2 | 4.6 | 17.3 | 1.0 |
| 1 3 2 | 3.4983 | 25.44 | 2 | 36.2 | 2.9 | 49.3 | 8.3 |
| 1 1 −2 | 3.4730 | 25.63 | 2 | 36.0 | 2.8 | 21.3 | 1.5 |
| −1 2 2 | 3.2738 | 27.22 | 2 | 32.6 | 2.1 | 17.7 | 0.9 |
| 0 3 3 | 3.1364 | 28.43 | 2 | 36.2 | 2.3 | 15.9 | 0.7 |
| 1 3 3 | 3.1302 | 28.49 | 2 | 40.4 | 2.8 | 16.2 | 0.7 |
| 1 −2 2 | 3.1002 | 28.77 | 2 | 38.7 | 2.6 | 7.9 | 0.2 |
| 1 −1 3 | 3.0801 | 28.97 | 2 | 37.9 | 2.4 | 16.2 | 0.7 |
| 2 1 1 | 3.0380 | 29.38 | 2 | 35.4 | 2.1 | 16.1 | 0.7 |
| 1 −3 0 | 3.0043 | 29.71 | 2 | 35.2 | 2.0 | 3.3 | 0.0 |
| −1 3 1 | 2.9928 | 29.83 | 2 | 241.0 | 92.0 | 187.6 | 88.6 |
| 1 3 −1 | 2.9797 | 29.96 | 2 | 246.8 | 95.6 | 192.6 | 92.7 |
| 0 1 4 | 2.9635 | 30.13 | 2 | 253.7 | 99.8 | 196.3 | 95.3 |
| −1 1 3 | 2.9607 | 30.16 | 2 | 38.0 | 2.2 | 7.5 | 0.1 |
| 1 0 −3 | 2.9521 | 30.25 | 2 | 38.5 | 2.3 | 9.2 | 0.2 |
| 0 4 1 | 2.9445 | 30.33 | 2 | 44.5 | 3.0 | 16.5 | 0.7 |
| 2 1 2 | 2.9354 | 30.43 | 2 | 256.7 | 100.0 | 203.0 | 100.0 |
| 1 1 4 | 2.9282 | 30.50 | 2 | 39.5 | 2.4 | 16.0 | 0.6 |
| 1 4 1 | 2.8521 | 31.34 | 2 | 50.2 | 3.6 | 29.7 | 2.0 |
| 1 −3 1 | 2.8253 | 31.64 | 2 | 41.1 | 2.4 | 28.9 | 1.9 |
| 1 0 4 | 2.7804 | 32.17 | 2 | 37.0 | 1.8 | 10.5 | 0.2 |
| 1 4 0 | 2.6981 | 33.18 | 2 | 47.8 | 2.9 | 24.0 | 1.2 |
| 1 3 4 | 2.6944 | 33.22 | 2 | 40.7 | 2.1 | 17.5 | 0.6 |
| 2 1 −1 | 2.6830 | 33.37 | 2 | 15.6 | 0.3 | 37.2 | 2.8 |
| 1 4 3 | 2.6722 | 33.51 | 2 | 236.2 | 68.7 | 146.5 | 43.5 |
| 1 −2 3 | 2.6256 | 34.12 | 2 | 244.6 | 70.9 | 153.0 | 45.9 |
| 1 3 −2 | 2.5516 | 35.14 | 2 | 43.1 | 2.1 | 28.5 | 1.5 |
| 1 −3 2 | 2.5393 | 35.32 | 2 | 42.2 | 2.0 | 43.1 | 3.4 |
| 1 −1 4 | 2.5189 | 35.61 | 2 | 44.0 | 2.1 | 40.2 | 2.9 |
| −1 4 1 | 2.4558 | 36.56 | 2 | 43.8 | 2.0 | 40.6 | 2.8 |
| 1 4 −1 | 2.4461 | 36.71 | 2 | 33.4 | 1.1 | 34.8 | 2.1 |
| 2 0 −2 | 2.4317 | 36.94 | 2 | 235.2 | 55.1 | 151.2 | 38.8 |
| 1 0 −4 | 2.3975 | 37.48 | 2 | 43.0 | 1.8 | 22.7 | 0.8 |
| 2 2 4 | 2.3817 | 37.74 | 2 | 44.2 | 1.9 | 18.0 | 0.5 |
| 2 1 −2 | 2.3756 | 37.84 | 2 | 48.4 | 2.2 | 24.9 | 1.0 |
| 2 1 4 | 2.3738 | 37.87 | 2 | 47.3 | 2.1 | 19.2 | 0.6 |
| −1 4 2 | 2.3712 | 37.91 | 2 | 70.4 | 4.7 | 51.7 | 4.3 |
| 0 2 5 | 2.3483 | 38.30 | 2 | 75.5 | 5.2 | 54.4 | 4.7 |
| 0 5 2 | 2.3350 | 38.52 | 2 | 63.0 | 3.6 | 43.5 | 3.0 |
| 1 5 1 | 2.3269 | 38.66 | 2 | 37.4 | 1.3 | 39.0 | 2.4 |
| 1 3 5 | 2.3017 | 39.10 | 2 | 41.0 | 1.5 | 43.5 | 2.9 |
| 2 3 4 | 2.2903 | 39.31 | 2 | 27.7 | 0.7 | 36.7 | 2.0 |
| 1 0 5 | 2.2777 | 39.53 | 2 | 6.2 | 0.0 | 38.6 | 2.2 |
| 0 5 −1 | 2.1206 | 42.60 | 2 | 71.4 | 3.7 | 62.9 | 5.2 |
| 2 1 5 | 2.0799 | 43.47 | 2 | 24.9 | 0.4 | 47.0 | 2.8 |
| −1 5 1 | 2.0606 | 43.90 | 2 | 39.6 | 1.1 | 42.5 | 2.2 |
| −1 1 5 | 2.0429 | 44.30 | 2 | 53.4 | 1.9 | 35.5 | 1.5 |
| −1 5 3 | 1.9365 | 46.88 | 2 | 46.4 | 1.3 | 48.7 | 2.6 |
| 2 5 0 | 1.9226 | 47.24 | 2 | 69.2 | 2.7 | 63.8 | 4.5 |
| 2 −4 0 | 1.9172 | 47.38 | 2 | 53.1 | 1.6 | 74.3 | 6.0 |
| 1 4 −3 | 1.9151 | 47.43 | 2 | 59.3 | 2.0 | 64.2 | 4.5 |
| 3 3 1 | 1.9103 | 47.56 | 2 | 47.4 | 1.3 | 41.9 | 1.9 |
| 0 0 6 | 1.9037 | 47.74 | 2 | 44.1 | 1.1 | 54.4 | 3.2 |
| 3 −1 1 | 1.9033 | 47.75 | 2 | 48.0 | 1.3 | 40.4 | 1.8 |
| 0 6 0 | 1.8917 | 48.06 | 2 | 209.5 | 24.2 | 203.9 | 44.3 |
| 3 0 3 | 1.8895 | 48.12 | 2 | 43.5 | 1.0 | 43.1 | 2.0 |
| 1 3 −4 | 1.8847 | 48.25 | 2 | 53.0 | 1.5 | 71.9 | 5.5 |
| 3 −1 2 | 1.8685 | 48.69 | 2 | 44.4 | 1.1 | 56.6 | 3.3 |
| 2 2 6 | 1.8546 | 49.08 | 2 | 208.4 | 22.9 | 215.6 | 47.8 |
| −1 4 5 | 1.8078 | 50.44 | 2 | 207.2 | 21.3 | 212.2 | 44.2 |
| 3 4 1 | 1.7894 | 51.00 | 2 | 204.3 | 20.2 | 208.3 | 41.8 |
| 1 2 −5 | 1.7875 | 51.05 | 2 | 208.4 | 20.9 | 211.3 | 43.0 |
| 3 −2 1 | 1.7807 | 51.26 | 2 | 212.6 | 21.6 | 216.1 | 44.6 |
| 1 6 5 | 1.7556 | 52.05 | 2 | 62.9 | 1.8 | 31.6 | 0.9 |
| 2 6 4 | 1.7491 | 52.26 | 2 | 62.6 | 1.8 | 30.3 | 0.8 |
| 1 2 7 | 1.7386 | 52.60 | 2 | 29.7 | 0.4 | 54.5 | 2.7 |
| 0 5 6 | 1.7000 | 53.89 | 2 | 45.8 | 0.9 | 45.5 | 1.8 |
| 0 7 1 | 1.6688 | 54.98 | 2 | 65.5 | 1.7 | 80.3 | 5.5 |
| 1 −2 6 | 1.6666 | 55.06 | 2 | 65.2 | 1.7 | 48.8 | 2.0 |
| 3 −3 0 | 1.6510 | 55.62 | 2 | 35.4 | 0.5 | 63.1 | 3.3 |
| 1 1 −6 | 1.6507 | 55.63 | 2 | 53.4 | 1.1 | 71.1 | 4.2 |
| 2 3 7 | 1.6375 | 56.12 | 2 | 32.6 | 0.4 | 64.8 | 3.5 |
| 0 7 4 | 1.6068 | 57.29 | 2 | 129.4 | 6.2 | 137.1 | 15.0 |
| 2 7 2 | 1.5983 | 57.63 | 2 | 114.3 | 4.8 | 127.2 | 12.8 |
| 1 5 7 | 1.5907 | 57.93 | 2 | 136.5 | 6.7 | 142.1 | 15.9 |
| 0 4 −5 | 1.5842 | 58.19 | 2 | 73.2 | 1.9 | 68.8 | 3.7 |
| 0 5 −4 | 1.5825 | 58.26 | 2 | 108.5 | 4.2 | 124.5 | 12.1 |
| 2 −5 2 | 1.5821 | 58.27 | 2 | 129.1 | 5.9 | 146.0 | 16.6 |
| 3 5 5 | 1.5801 | 58.35 | 2 | 129.9 | 6.0 | 132.7 | 13.7 |
| 3 −2 4 | 1.5715 | 58.70 | 2 | 87.8 | 2.7 | 79.0 | 4.8 |
| 1 −1 7 | 1.5690 | 58.80 | 2 | 140.5 | 6.9 | 151.4 | 17.6 |
| 0 6 6 | 1.5682 | 58.84 | 2 | 80.3 | 2.2 | 91.5 | 6.4 |
| 3 −1 5 | 1.5625 | 59.07 | 2 | 124.4 | 5.4 | 132.8 | 13.4 |
| 3 6 3 | 1.5546 | 59.41 | 2 | 85.9 | 2.5 | 90.6 | 6.2 |
| 0 3 −6 | 1.5428 | 59.91 | 2 | 63.3 | 1.3 | 53.0 | 2.1 |
| 0 6 −3 | 1.5379 | 60.11 | 2 | 104.4 | 3.6 | 99.7 | 7.4 |
| 3 4 −2 | 1.5160 | 61.07 | 2 | 62.2 | 1.2 | 60.8 | 2.7 |
| 3 0 6 | 1.5130 | 61.21 | 2 | 82.5 | 2.2 | 71.1 | 3.7 |
| −3 4 1 | 1.5059 | 61.53 | 2 | 57.6 | 1.0 | 71.3 | 3.6 |
| 2 4 −4 | 1.5042 | 61.61 | 2 | 46.8 | 0.7 | 75.2 | 4.0 |
| −2 6 2 | 1.4964 | 61.96 | 2 | 125.7 | 4.9 | 102.8 | 7.5 |
| −3 3 3 | 1.4926 | 62.14 | 2 | 125.7 | 4.9 | 148.0 | 15.5 |
| −2 1 6 | 1.4909 | 62.22 | 2 | 121.3 | 4.5 | 136.1 | 13.1 |
| 2 6 −2 | 1.4898 | 62.27 | 2 | 118.4 | 4.3 | 97.5 | 6.7 |
| 4 0 2 | 1.4897 | 62.27 | 2 | 38.5 | 0.5 | 56.2 | 2.2 |
| 3 3 −3 | 1.4877 | 62.37 | 2 | 113.2 | 3.9 | 136.1 | 13.0 |
| 0 2 8 | 1.4817 | 62.65 | 2 | 118.3 | 4.2 | 100.6 | 7.1 |
| −2 2 6 | 1.4803 | 62.71 | 2 | 51.8 | 0.8 | 53.8 | 2.0 |
| 4 1 0 | 1.4801 | 62.72 | 2 | 112.8 | 3.9 | 127.2 | 11.3 |
| 0 8 2 | 1.4723 | 63.10 | 2 | 87.4 | 2.3 | 94.3 | 6.2 |
| 1 8 1 | 1.4694 | 63.23 | 2 | 86.9 | 2.2 | 107.0 | 7.9 |
| 4 2 0 | 1.4682 | 63.29 | 2 | 41.8 | 0.5 | 54.7 | 2.1 |
| 4 2 4 | 1.4677 | 63.31 | 2 | 119.3 | 4.2 | 99.2 | 6.8 |
| 2 −6 1 | 1.4673 | 63.33 | 2 | 66.5 | 1.3 | 62.1 | 2.6 |
| 4 0 0 | 1.4672 | 63.34 | 2 | 46.5 | 0.6 | 58.8 | 2.4 |
| 1 −7 1 | 1.4615 | 63.61 | 2 | 78.5 | 1.8 | 79.5 | 4.3 |
| 1 0 8 | 1.4510 | 64.13 | 2 | 62.3 | 1.1 | 57.2 | 2.2 |
| 2 4 8 | 1.4469 | 64.33 | 2 | 63.5 | 1.2 | 75.2 | 3.8 |
| 3 4 7 | 1.4424 | 64.56 | 2 | 81.8 | 1.9 | 95.7 | 6.1 |
| −2 4 6 | 1.3924 | 67.17 | 2 | 36.8 | 0.4 | 57.2 | 2.1 |
| 2 2 −6 | 1.3818 | 67.76 | 2 | 42.3 | 0.5 | 60.1 | 2.3 |
| 4 4 0 | 1.3797 | 67.88 | 2 | 52.8 | 0.7 | 59.1 | 2.2 |
| 4 −2 0 | 1.3771 | 68.03 | 2 | 50.1 | 0.6 | 55.8 | 1.9 |
| 1 7 −3 | 1.3434 | 69.97 | 2 | 57.3 | 0.8 | 58.1 | 2.0 |

### Limits

As a test, six supercells were drawn from the harmonic phonons' own distribution of displacements, with zero-point motion. This is the rms force that the harmonic constants miss in them, as a share of the whole, at the first of 100, 300 and 600 K where it passes 40%. The test's supercell is smaller than the phonons', and has harmonic constants of its own. A large share need not shift an element's mean frequency much.

| T (K) | All atoms of F1 | Be | Si | Cl | Se |
| --- | --- | --- | --- | --- | --- |
| 600 | 48% | 37% | 37% | 53% | 42% |

Texture, absorption, anomalous scattering and diffuse scattering are left out. Each ordering is periodic, so lines that come only from its order would be weaker, broader or absent in a disordered sample. In F1 48% of the rms force at 600 K isn't harmonic, so its values at that temperature and above are rough. No separate long-range electric term is added to the phonons, so the splitting of longitudinal from transverse optical modes is missing at Γ and rough near it.

## Local structure and the atoms' vibrations of polymorph F1

The phonons here are calculated in the learned interatomic potential that was used for the structure search.

Total scattering and X-ray absorption fine structure see distances between atoms, blurred by vibration. Neighbours tend to move together, so the blur is less than their separate motions would give. For two atoms joined by the unit vector d, the mean square relative displacement is σ² = d·U₁·d + d·U₂·d − 2⟨(d·u₁)(d·u₂)⟩, where U is an atom's own mean square displacement and the last term is summed over all the phonons with their phases.

Polymorph F1's values are those of ordering F1-1 (P1, 33 atoms) alone. It stands for 100% of the weight at 300 K, which is its own and that of any other orderings that weren't calculated and are assigned to it. It is periodic, so disorder among the sites isn't included.

### Polymorph F1

The phonons are the learned potential's, from a supercell of 1716 atoms and a mesh of 12×6×6 wave vectors. Distances are those of its static structure, with no thermal expansion.

#### Near contacts

Each row is a set of contacts that symmetry makes equal, in the first shell of its two elements. Two elements are listed if their shortest distance is within 1.25 times the larger of their nearest-neighbour distances. A shell ends at the widest gap in their distances that begins within 1.35 times the shortest. σ² is in Å². The last column is the share of the two atoms' separate motion at 300 K that their moving together removes.

| Pair | Length (Å) | In the primitive cell | σ² at 20 K | σ² at 100 K | σ² at 200 K | σ² at 300 K | σ² at 450 K | σ² at 600 K | Correlation |
| --- | --- | --- | --- | --- | --- | --- | --- | --- | --- |
| Be–Cl | 1.898 | 1 | 0.0034 | 0.0034 | 0.0034 | 0.0037 | 0.0043 | 0.0051 | 93% |
| Be–Cl | 1.985 | 1 | 0.0042 | 0.0043 | 0.0045 | 0.0051 | 0.0063 | 0.0078 | 88% |
| Be–Cl | 1.988 | 1 | 0.0041 | 0.0041 | 0.0044 | 0.0049 | 0.0061 | 0.0074 | 90% |
| Be–Cl | 1.992 | 1 | 0.0042 | 0.0042 | 0.0044 | 0.0050 | 0.0062 | 0.0076 | 89% |
| Be–Cl | 1.999 | 1 | 0.0042 | 0.0042 | 0.0045 | 0.0051 | 0.0063 | 0.0077 | 88% |
| Be–Cl | 2.002 | 1 | 0.0042 | 0.0043 | 0.0045 | 0.0051 | 0.0063 | 0.0078 | 89% |
| Be–Cl | 2.005 | 1 | 0.0042 | 0.0043 | 0.0046 | 0.0052 | 0.0064 | 0.0079 | 89% |
| Be–Cl | 2.007 | 1 | 0.0042 | 0.0043 | 0.0046 | 0.0052 | 0.0064 | 0.0079 | 86% |
| Be–Cl | 2.015 | 1 | 0.0044 | 0.0044 | 0.0047 | 0.0054 | 0.0067 | 0.0083 | 87% |
| Be–Cl | 2.016 | 1 | 0.0044 | 0.0044 | 0.0047 | 0.0054 | 0.0068 | 0.0084 | 88% |
| Be–Cl | 2.019 | 1 | 0.0044 | 0.0045 | 0.0048 | 0.0055 | 0.0069 | 0.0085 | 88% |
| Be–Cl | 2.024 | 1 | 0.0045 | 0.0045 | 0.0049 | 0.0055 | 0.0070 | 0.0086 | 87% |
| Be–Cl | 2.028 | 1 | 0.0045 | 0.0045 | 0.0049 | 0.0056 | 0.0071 | 0.0087 | 88% |
| Be–Cl | 2.031 | 1 | 0.0045 | 0.0046 | 0.0049 | 0.0057 | 0.0072 | 0.0089 | 89% |
| Be–Cl | 2.038 | 1 | 0.0047 | 0.0047 | 0.0052 | 0.0060 | 0.0076 | 0.0095 | 87% |
| Be–Cl | 2.040 | 1 | 0.0047 | 0.0047 | 0.0051 | 0.0059 | 0.0075 | 0.0093 | 85% |
| Be–Cl | 2.045 | 1 | 0.0047 | 0.0047 | 0.0052 | 0.0060 | 0.0077 | 0.0095 | 88% |
| Be–Cl | 2.055 | 1 | 0.0048 | 0.0049 | 0.0053 | 0.0062 | 0.0080 | 0.0099 | 86% |
| Be–Cl | 2.059 | 1 | 0.0048 | 0.0049 | 0.0054 | 0.0063 | 0.0080 | 0.0100 | 87% |
| Be–Cl | 2.066 | 1 | 0.0050 | 0.0051 | 0.0056 | 0.0066 | 0.0085 | 0.0107 | 87% |
| Be–Cl | 2.073 | 1 | 0.0050 | 0.0051 | 0.0056 | 0.0067 | 0.0086 | 0.0108 | 83% |
| Be–Cl | 2.081 | 1 | 0.0053 | 0.0054 | 0.0060 | 0.0072 | 0.0094 | 0.0118 | 84% |
| Be–Cl | 2.096 | 1 | 0.0054 | 0.0055 | 0.0063 | 0.0076 | 0.0100 | 0.0126 | 82% |
| Be–Cl | 2.105 | 1 | 0.0055 | 0.0057 | 0.0065 | 0.0078 | 0.0103 | 0.0131 | 82% |
| Si–Cl | 2.001 | 1 | 0.0018 | 0.0018 | 0.0018 | 0.0020 | 0.0024 | 0.0029 | 96% |
| Si–Cl | 2.007 | 1 | 0.0018 | 0.0018 | 0.0019 | 0.0021 | 0.0025 | 0.0030 | 95% |
| Si–Cl | 2.007 | 1 | 0.0018 | 0.0018 | 0.0019 | 0.0021 | 0.0025 | 0.0030 | 96% |
| Si–Cl | 2.009 | 1 | 0.0018 | 0.0018 | 0.0019 | 0.0021 | 0.0025 | 0.0030 | 96% |
| Si–Cl | 2.009 | 1 | 0.0018 | 0.0018 | 0.0019 | 0.0021 | 0.0025 | 0.0030 | 96% |
| Si–Cl | 2.011 | 1 | 0.0018 | 0.0018 | 0.0019 | 0.0021 | 0.0025 | 0.0031 | 96% |
| Si–Cl | 2.025 | 1 | 0.0019 | 0.0019 | 0.0020 | 0.0022 | 0.0027 | 0.0032 | 96% |
| Si–Cl | 2.035 | 1 | 0.0019 | 0.0019 | 0.0020 | 0.0023 | 0.0028 | 0.0034 | 95% |
| Se–Cl | 2.114 | 1 | 0.0016 | 0.0016 | 0.0018 | 0.0021 | 0.0028 | 0.0035 | 95% |
| Se–Cl | 2.117 | 1 | 0.0016 | 0.0017 | 0.0018 | 0.0022 | 0.0028 | 0.0036 | 96% |
| Se–Cl | 2.138 | 1 | 0.0018 | 0.0018 | 0.0020 | 0.0024 | 0.0032 | 0.0041 | 95% |

Where a shell is narrow, a measurement sees its thermal σ² and the static variance of its lengths added together. By kind, and split at any gap of over 0.2 Å, these are:

| Pair | Contacts in the primitive cell | Mean length (Å) | Static variance (Å²) | Thermal σ² at 20 K (Å²) | At 300 K | Range of lengths (Å) | Range of σ² at 300 K |
| --- | --- | --- | --- | --- | --- | --- | --- |
| Be–Cl | 24 | 2.028 | 0.0018 | 0.0046 | 0.0058 | 1.898 to 2.105 | 0.0037 to 0.0078 |
| Si–Cl | 8 | 2.013 | 0.0001 | 0.0018 | 0.0021 | 2.001 to 2.035 | 0.0020 to 0.0023 |
| Se–Cl | 3 | 2.123 | 0.0001 | 0.0017 | 0.0023 | 2.114 to 2.138 | 0.0021 to 0.0024 |

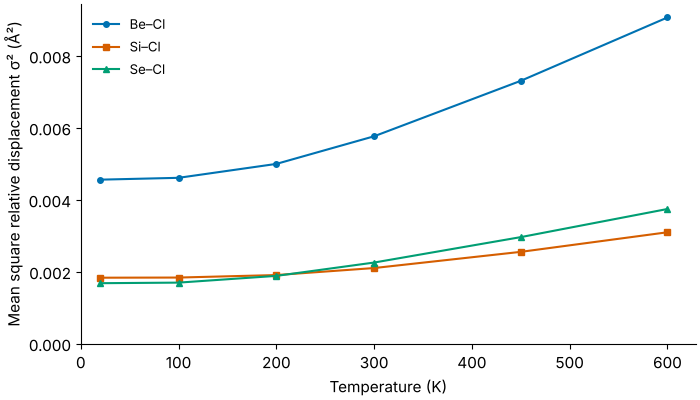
The mean σ² of each kind of near contact in F1. A stiff bond has a small value that rises slowly.

#### Pair distribution

Every pair within 13.5 Å adds a Gaussian of variance σ² at its distance. With ρᵢⱼ(r) the pairs of two elements per Å and per atom, each counted from both of its atoms, ρ the atoms per Å³ and w an element's weight, G(r) = Σ wᵢ·wⱼ·ρᵢⱼ(r)/(⟨w⟩²·r) − 4πr·ρ. Here ρ = 1/23.648. For X-rays w is taken as the atomic number, and for neutrons it is the natural element's scattering length in pymatgen's table. At 300 K, in 1/Å²:

| r (Å) | X-rays | neutrons |
| --- | --- | --- |
| 1.20 | −0.64 | −0.64 |
| 1.30 | −0.69 | −0.69 |
| 1.40 | −0.74 | −0.74 |
| 1.50 | −0.80 | −0.80 |
| 1.60 | −0.85 | −0.85 |
| 1.70 | −0.90 | −0.90 |
| 1.80 | −0.92 | −0.85 |
| 1.90 | −0.53 | 0.17 |
| 2.00 | 2.11 | 3.04 |
| 2.10 | 1.58 | 1.75 |
| 2.20 | −0.54 | −0.57 |
| 2.30 | −1.21 | −1.19 |
| 2.40 | −1.27 | −1.26 |
| 2.50 | −1.31 | −1.23 |
| 2.60 | −1.32 | −1.11 |
| 2.70 | −1.28 | −1.14 |
| 2.80 | −1.25 | −1.31 |
| 2.90 | −1.27 | −1.41 |
| 3.00 | −0.96 | −1.15 |
| 3.10 | −0.15 | −0.44 |
| 3.20 | 1.16 | 0.78 |
| 3.30 | 2.78 | 2.35 |
| 3.40 | 2.67 | 2.32 |
| 3.50 | 1.74 | 1.49 |
| 3.60 | 1.22 | 0.99 |
| 3.70 | 1.01 | 0.81 |
| 3.80 | 0.72 | 0.60 |
| 3.90 | 0.34 | 0.39 |
| 4.00 | 0.02 | 0.33 |
| 4.10 | −0.12 | 0.44 |
| 4.20 | −0.18 | 0.46 |
| 4.30 | −0.27 | 0.18 |
| 4.40 | −0.43 | −0.27 |
| 4.50 | −0.64 | −0.68 |
| 4.60 | −0.90 | −1.01 |
| 4.70 | −1.13 | −1.23 |
| 4.80 | −1.24 | −1.32 |
| 4.90 | −1.16 | −1.23 |
| 5.00 | −0.94 | −0.98 |
| 5.10 | −0.62 | −0.62 |
| 5.20 | −0.34 | −0.31 |
| 5.30 | −0.24 | −0.24 |
| 5.40 | −0.33 | −0.34 |
| 5.50 | −0.46 | −0.46 |
| 5.60 | −0.44 | −0.44 |
| 5.70 | −0.13 | −0.21 |
| 5.80 | 0.53 | 0.32 |
| 5.90 | 1.41 | 1.07 |
| 6.00 | 2.10 | 1.71 |
| 6.10 | 2.21 | 1.89 |
| 6.20 | 1.81 | 1.64 |
| 6.30 | 1.24 | 1.23 |
| 6.40 | 0.70 | 0.82 |
| 6.50 | 0.24 | 0.47 |
| 6.60 | −0.15 | 0.15 |
| 6.70 | −0.49 | −0.19 |
| 6.80 | −0.76 | −0.50 |
| 6.90 | −0.88 | −0.71 |
| 7.00 | −0.82 | −0.73 |
| 7.10 | −0.60 | −0.58 |
| 7.20 | −0.34 | −0.34 |
| 7.30 | −0.13 | −0.11 |
| 7.40 | −0.01 | 0.06 |
| 7.50 | 0.04 | 0.15 |
| 7.60 | 0.09 | 0.18 |
| 7.70 | 0.16 | 0.18 |
| 7.80 | 0.23 | 0.15 |
| 7.90 | 0.24 | 0.09 |
| 8.00 | 0.09 | −0.08 |

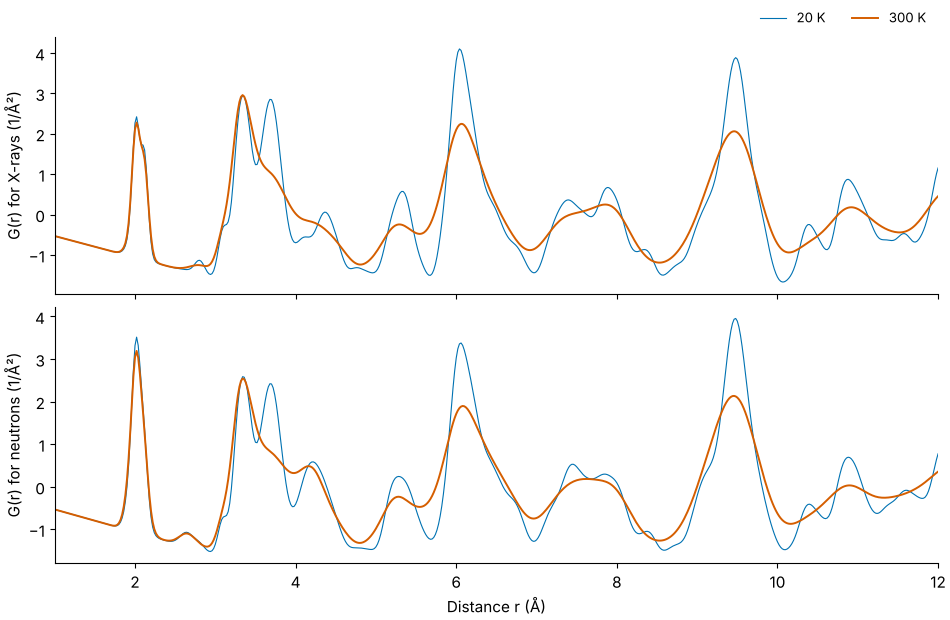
The reduced pair distribution function of F1 at 20 and 300 K, weighted for X-rays and for neutrons. The peaks' widths come from harmonic vibration alone, with no instrument's blur.

#### Kinetic energies and isotopes

An atom's kinetic energy K is half of its share of every mode's energy, and its mean force constant is its mass times its mean square angular frequency. K exceeds the classical 3kT/2 by an amount that, when hot, goes as the force constant over the mass, so among one element's sites the stiffest draws the heavy isotopes most. Modes too soft to count elsewhere are given their classical energy here. For a nominal isotope one unit heavier than the element's mean mass m, whether or not it has one, ln β = (K/kT − 3/2)/(m + 1), to first order in the mass. For the first site below at 300 K that is (57.282/25.852 − 1.5)/(9.01 + 1) = 71.49×10⁻³. Between two phases at equilibrium the difference of their 1000 ln β is the vibrational part of the fractionation, per thousand. In the heaviest elements the nucleus's size matters more.

| Element | Atoms | Nearest neighbour (Å) | K at 20 K (meV) | K at 300 K | K at 600 K | Force constant (N/m) | 1000 ln β at 300 K | At 600 K |
| --- | --- | --- | --- | --- | --- | --- | --- | --- |
| Be | 1 | 1.999 | 46.832 | 57.282 | 87.623 | 148 | 71.49 | 19.45 |
| Be | 1 | 1.988 | 47.759 | 58.104 | 88.125 | 156 | 74.67 | 20.42 |
| Be | 1 | 2.002 | 48.067 | 58.273 | 88.215 | 158 | 75.32 | 20.59 |
| Be | 1 | 1.985 | 46.393 | 56.804 | 87.314 | 144 | 69.64 | 18.85 |
| Be | 1 | 1.898 | 46.342 | 57.303 | 87.727 | 151 | 71.57 | 19.65 |
| Be | 1 | 2.005 | 47.881 | 58.137 | 88.135 | 156 | 74.79 | 20.44 |
| Si | 1 | 2.001 | 42.395 | 55.944 | 86.965 | 434 | 22.83 | 6.26 |
| Si | 1 | 2.007 | 42.429 | 55.999 | 86.996 | 435 | 22.90 | 6.28 |
| Cl | 1 | 2.007 | 18.049 | 42.457 | 79.469 | 109 | 3.90 | 1.01 |
| Cl | 1 | 2.016 | 17.313 | 42.340 | 79.408 | 106 | 3.78 | 0.98 |
| Cl | 1 | 2.035 | 17.794 | 42.982 | 79.773 | 127 | 4.46 | 1.18 |
| Cl | 1 | 1.999 | 17.516 | 42.344 | 79.410 | 106 | 3.78 | 0.98 |
| Cl | 1 | 2.009 | 17.550 | 43.180 | 79.900 | 135 | 4.67 | 1.24 |
| Cl | 1 | 1.985 | 15.271 | 41.494 | 78.963 | 80 | 2.88 | 0.75 |
| Cl | 1 | 2.007 | 17.662 | 43.224 | 79.924 | 136 | 4.72 | 1.26 |
| Cl | 1 | 2.038 | 17.879 | 42.313 | 79.383 | 104 | 3.75 | 0.97 |
| Cl | 1 | 2.019 | 17.733 | 42.532 | 79.515 | 112 | 3.98 | 1.04 |
| Cl | 1 | 1.898 | 14.829 | 41.824 | 79.184 | 94 | 3.23 | 0.86 |
| Cl | 1 | 2.114 | 17.163 | 42.555 | 79.519 | 112 | 4.01 | 1.04 |
| Cl | 1 | 2.015 | 17.847 | 42.570 | 79.535 | 113 | 4.02 | 1.05 |
| Cl | 1 | 2.138 | 16.624 | 42.275 | 79.366 | 103 | 3.71 | 0.96 |
| Cl | 1 | 2.025 | 17.098 | 42.985 | 79.786 | 128 | 4.46 | 1.18 |
| Cl | 1 | 2.117 | 17.106 | 42.528 | 79.504 | 111 | 3.98 | 1.03 |
| Cl | 1 | 2.002 | 17.837 | 42.562 | 79.531 | 113 | 4.02 | 1.05 |
| Cl | 1 | 1.988 | 17.512 | 42.413 | 79.452 | 108 | 3.86 | 1.01 |
| Cl | 1 | 2.005 | 18.044 | 42.608 | 79.556 | 114 | 4.06 | 1.06 |
| Cl | 1 | 2.011 | 17.604 | 43.176 | 79.896 | 135 | 4.67 | 1.24 |
| Cl | 1 | 1.992 | 17.188 | 42.290 | 79.385 | 104 | 3.73 | 0.97 |
| Cl | 1 | 2.009 | 17.610 | 43.219 | 79.921 | 136 | 4.71 | 1.25 |
| Cl | 1 | 2.001 | 17.592 | 43.283 | 79.962 | 139 | 4.78 | 1.28 |
| Cl | 1 | 2.007 | 17.499 | 43.201 | 79.913 | 136 | 4.69 | 1.25 |
| Cl | 1 | 2.024 | 17.887 | 42.387 | 79.427 | 107 | 3.83 | 0.99 |
| Se | 1 | 2.114 | 18.075 | 43.084 | 79.800 | 285 | 2.08 | 0.54 |

### Limits

As a test, six supercells were drawn from the harmonic phonons' own distribution of displacements, with zero-point motion. This is the rms force that the harmonic constants miss in them, as a share of the whole, at the first of 100, 300 and 600 K where it passes 40%. The test's supercell is smaller than the phonons', and has harmonic constants of its own. A large share need not shift an element's mean frequency much.

| T (K) | All atoms of F1 | Be | Si | Cl | Se |
| --- | --- | --- | --- | --- | --- |
| 600 | 48% | 37% | 37% | 53% | 42% |

The motion is harmonic, so the peaks are symmetric. These values have no error bar of their own. In F1 48% of the rms force at 600 K isn't harmonic, so its values at that temperature and above are rough. No separate long-range electric term is added to the phonons, so the splitting of longitudinal from transverse optical modes is missing at Γ and rough near it.

## Optical properties of Be6Si2SeCl24 in polymorph F1

Values are for ordering F1-1 (P1) alone. It stands for 100% of this polymorph's weight at 300 K, which includes any orderings that have no DFT of their own.

#### Set-up

The cell has 33 atoms, and these vectors in Å, which fix the axes x, y and z and all fractional coordinates: a₁ = (6.0177, -0.0079, -0.0009); a₂ = (2.1883, 11.5037, -0.0053); a₃ = (2.7132, 3.0184, 11.2497). The ground state is that of r²SCAN+rVV10 in VASP, at 600 eV on a 3×2×2 mesh, with 194 valence electrons.

```
       N       E                     dE             d eps       ncg     rms          rms(c)
DAV:   1    -0.242376786990E+03   -0.24238E+03   -0.57165E+00  2296   0.916E+00    0.476E+00
DAV:   2    -0.242354396517E+03    0.22390E-01   -0.28581E-01  2448   0.157E+00    0.305E+00
DAV:   3    -0.242342865437E+03    0.11531E-01   -0.69412E-02  2384   0.954E-01    0.710E-01
DAV:   4    -0.242344979917E+03   -0.21145E-02   -0.29563E-02  2536   0.488E-01    0.296E-01
DAV:   5    -0.242344328793E+03    0.65112E-03   -0.21614E-03  2472   0.144E-01    0.204E-01
DAV:   6    -0.242344004336E+03    0.32446E-03   -0.95772E-04  2480   0.828E-02    0.782E-02
DAV:   7    -0.242343902039E+03    0.10230E-03   -0.31365E-04  2544   0.569E-02    0.491E-02
DAV:   8    -0.242343861077E+03    0.40962E-04   -0.12014E-04  2632   0.470E-02    0.292E-02
DAV:   9    -0.242343852285E+03    0.87919E-05   -0.11280E-04  2968   0.364E-02    0.142E-02
DAV:  10    -0.242343849289E+03    0.29963E-05   -0.21042E-05  1888   0.141E-02
   1 F= -.24234385E+03 E0= -.24234385E+03  d E =-.891762E-24
```

Its density was then held while many empty bands were found on other meshes. ε₂ is the sum of the squared dipoles of all the vertical transitions at each energy, integrated by tetrahedra, and ε₁ follows from it by the Kramers–Kronig relation. This treats electrons and holes as independent, so it has no excitons, no local fields and no transitions that need a phonon. These are the optical run's main settings.

```
ENCUT = 600
NBANDS = 320
ISMEAR = -5
SIGMA = 0.03
METAGGA = R2SCAN
LUSE_VDW = True
BPARAM = 11.95
CPARAM = 0.0093
ICHARG = 11
LOPTICS = True
OMEGAMAX = 120
NEDOS = 12001
CSHIFT = 1e-06
```

#### Convergence

On the 4×2×2 mesh VASP's real part begins with the static tensor:

```
  frequency dependent      REAL DIELECTRIC FUNCTION (independent particle, no local field effects) density-density
     E(ev)        X           Y           Z          XY          YZ          ZX
    0.000000    3.333492    3.274681    3.238122   -0.039026   -0.024295   -0.069539
```

On the 5×3×3 mesh VASP's real part begins with the static tensor:

```
  frequency dependent      REAL DIELECTRIC FUNCTION (independent particle, no local field effects) density-density
     E(ev)        X           Y           Z          XY          YZ          ZX
    0.000000    3.346245    3.299060    3.250163   -0.039476   -0.027804   -0.075883
```

| Mesh | Distinct points | Bands | Complete to (eV) | Least direct gap (eV) | ε₁(0) along x | Along y | Along z | Mean |
| --- | --- | --- | --- | --- | --- | --- | --- | --- |
| 4×2×2 | 12 | 320 | 23.39 | 2.247 | 3.333 | 3.275 | 3.238 | 3.282 |
| 5×3×3 | 23 | 320 | 23.43 | 2.252 | 3.346 | 3.299 | 3.250 | 3.299 |

A run is complete up to its top band's lowest level, measured from the valence top. VASP rounds the number of bands up to suit its processors, so two meshes can have unlike numbers. The finer mesh is the one used from here on. As a check, the static limit was also summed directly from the dipoles at the mesh's points, as ε = 1 + (8π e²/V) Σ w r²/ΔE, where r² is the squared dipole as a mean over x, y and z, with e² = 14.400 eV Å, V = 779.08 Å³ and w each point's weight with its spins. That gives 3.287, against 3.299 from VASP. Up to 21 eV, where both runs are complete, this sum is 3.242 on the coarser mesh and 3.242 on the finer. The table shows how this sum and the oscillator strengths build up with the transitions' energy.

| Up to (eV) | ε₁(0) so far | Electrons' worth of strength |
| --- | --- | --- |
| 3 | 1.010 | 0.03 |
| 4 | 1.132 | 0.99 |
| 5 | 1.277 | 2.62 |
| 6 | 1.344 | 3.74 |
| 7 | 1.377 | 4.52 |
| 8 | 1.474 | 7.71 |
| 9 | 1.690 | 16.65 |
| 10 | 1.977 | 31.25 |
| 12 | 2.617 | 74.72 |
| 14 | 2.928 | 103.82 |
| 16 | 3.095 | 124.76 |
| 18 | 3.177 | 138.00 |
| 20 | 3.225 | 147.69 |
| 22 | 3.257 | 155.69 |
| 24 | 3.274 | 160.86 |
| 26 | 3.283 | 163.78 |
| 28 | 3.285 | 164.86 |
| 30 | 3.286 | 165.10 |
| all | 3.287 | 165.65 |

A complete set of bands would give about the cell's 194 electrons, so 28 are missing, all in transitions above 23.43 eV. One electron's strength at the energy ΔE adds (4π e² ħ²/mV)/ΔE² = 1.77 eV²/ΔE² to the static permittivity. So the permittivity here is too low, by at most 28 × 1.77/23.43² = 0.09, and by less as far as those transitions lie higher.

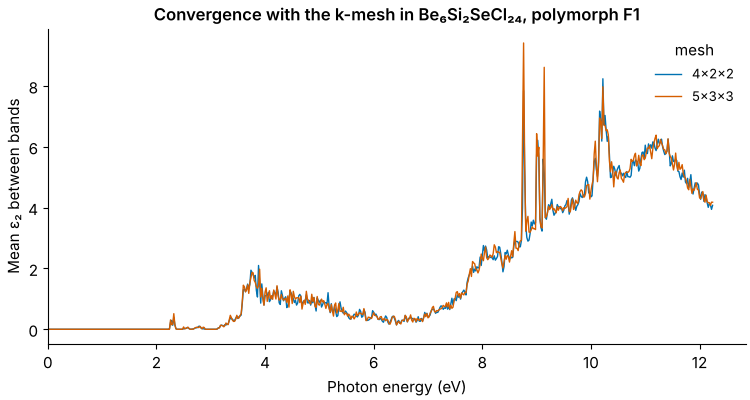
The mean ε₂ of transitions between bands on each k-mesh, as calculated, with no shift and no further smoothing.

#### The gap

The band edges were sought on the finer mesh and in a further run at the held density, at Γ and at the band edges' own points. These are VASP's levels in eV round the gap, where the edges and the least direct gap lie.

```
 k-point     2 :       0.0000    0.0000    0.0000
  band No.  band energies     occupation
     96       0.6720      2.00000
     97       0.7167      2.00000
     98       3.0117      0.00000
     99       3.2642      0.00000
 k-point     3 :       0.5000    0.5000    0.0000
  band No.  band energies     occupation
     96       0.5942      2.00000
     97       0.6692      2.00000
     98       2.9159      0.00000
     99       3.1588      0.00000
```

So r²SCAN+rVV10 has the valence top at Γ and the conduction bottom at (0.5, 0.5, 0), and its gap is 2.9159 − 0.7167 = 2.199 eV. The least direct gap is 2.247 eV, at (0.5, 0.5, 0).

A semilocal functional tends to make gaps too narrow, so the levels were calculated again in the hybrid HSE06. A gap needs fewer k-points than a spectrum does. It was run at 500 eV on a 3×2×2 mesh, with the band edges' own points added at no weight where the mesh lacks them. r²SCAN was run first with the same settings and no rVV10, to give the starting orbitals and a gap to compare with.

```
 k-point     1 :       0.0000    0.0000    0.0000
  band No.  band energies     occupation
     96       0.6835      2.00000
     97       0.7280      2.00000
     98       3.0178      0.00000
     99       3.2673      0.00000
 k-point     9 :       0.5000    0.5000    0.0000
  band No.  band energies     occupation
     96       0.6069      2.00000
     97       0.6809      2.00000
     98       2.9225      0.00000
     99       3.1637      0.00000
```

Its gap is 2.9225 − 0.7280 = 2.194 eV, and its least direct gap among these few points 2.242 eV. The hybrid then took these settings and cycles.

```
ENCUT = 500
NBANDS = 104
GGA = PE
LHFCALC = True
HFSCREEN = 0.20787
PRECFOCK = Fast
```

```
       N       E                     dE             d eps       ncg     rms          rms(c)
DAV:   1    -0.144174246438E+03   -0.14417E+03   -0.27895E+00  1872   0.837E+00    0.339E+00
DAV:   2    -0.144199287267E+03   -0.25041E-01   -0.16736E-01  2008   0.138E+00    0.335E+00
DAV:   3    -0.144194280878E+03    0.50064E-02   -0.10307E-02  2256   0.369E-01    0.264E+00
DAV:   4    -0.144191489936E+03    0.27909E-02   -0.43452E-03  1944   0.193E-01    0.201E+00
DAV:   5    -0.144190273060E+03    0.12169E-02   -0.17355E-03  1624   0.125E-01    0.153E+00
DAV:   6    -0.144189706232E+03    0.56683E-03   -0.79644E-04  1152   0.892E-02    0.115E+00
DAV:   7    -0.144189448477E+03    0.25776E-03   -0.46252E-04  1152   0.746E-02
   1 F= -.14418945E+03 E0= -.14418945E+03  d E =-.110323E-17
```

These are its levels at every point that was run.

```
 k-point     1 :       0.0000    0.0000    0.0000
  band No.  band energies     occupation
     96       0.0809      2.00000
     97       0.1299      2.00000
     98       3.3807      0.00000
     99       3.6335      0.00000
 k-point     2 :       0.3333    0.0000    0.0000
  band No.  band energies     occupation
     96       0.0248      2.00000
     97       0.0788      2.00000
     98       3.3106      0.00000
     99       3.5512      0.00000
 k-point     3 :       0.0000    0.5000    0.0000
  band No.  band energies     occupation
     96       0.0778      2.00000
     97       0.1300      2.00000
     98       3.3629      0.00000
     99       3.6243      0.00000
 k-point     4 :       0.3333    0.5000    0.0000
  band No.  band energies     occupation
     96       0.0221      2.00000
     97       0.0792      2.00000
     98       3.2973      0.00000
     99       3.5463      0.00000
 k-point     5 :       0.0000    0.0000    0.5000
  band No.  band energies     occupation
     96       0.0547      2.00000
     97       0.1243      2.00000
     98       3.3779      0.00000
     99       3.6340      0.00000
 k-point     6 :       0.3333    0.0000    0.5000
  band No.  band energies     occupation
     96       0.0235      2.00000
     97       0.0766      2.00000
     98       3.3111      0.00000
     99       3.5522      0.00000
 k-point     7 :       0.0000    0.5000    0.5000
  band No.  band energies     occupation
     96       0.0525      2.00000
     97       0.1238      2.00000
     98       3.3635      0.00000
     99       3.6275      0.00000
 k-point     8 :       0.3333    0.5000    0.5000
  band No.  band energies     occupation
     96       0.0220      2.00000
     97       0.0752      2.00000
     98       3.2985      0.00000
     99       3.5475      0.00000
 k-point     9 :       0.5000    0.5000    0.0000
  band No.  band energies     occupation
     96      -0.0071      2.00000
     97       0.0769      2.00000
     98       3.2854      0.00000
     99       3.5194      0.00000
```

The valence top lies at (0, 0.5, 0) and the conduction bottom at (0.5, 0.5, 0), so the gap is 3.2854 − 0.1300 = 3.155 eV. Among these points the least direct gap is 3.208 eV, at (0.5, 0.5, 0). At the same settings the hybrid thus changes the gap by +0.961 eV. Those settings, with no rVV10, a lower cutoff and fewer points, take the gap from r²SCAN+rVV10's 2.199 to 2.195 eV, which no error bar here covers. Against the gap of the spectrum's own bands, HSE06's lies 3.1554 − 2.1992 = 0.9562 eV higher. Moving all their empty levels up by that puts their least direct gap at 2.247 + 0.956 = 3.20 eV.

For an error bar both were run again on a 2×1×1 mesh. First r²SCAN, then HSE06:

```
 k-point     1 :       0.0000    0.0000    0.0000
  band No.  band energies     occupation
     96       0.6880      2.00000
     97       0.7327      2.00000
     98       3.0191      0.00000
     99       3.2684      0.00000
 k-point     3 :       0.5000    0.5000    0.0000
  band No.  band energies     occupation
     96       0.6115      2.00000
     97       0.6855      2.00000
     98       2.9238      0.00000
     99       3.1649      0.00000
```

```
 k-point     1 :       0.0000    0.0000    0.0000
  band No.  band energies     occupation
     96       0.0833      2.00000
     97       0.1322      2.00000
     98       3.3839      0.00000
     99       3.6359      0.00000
 k-point     3 :       0.5000    0.5000    0.0000
  band No.  band energies     occupation
     96      -0.0039      2.00000
     97       0.0800      2.00000
     98       3.2859      0.00000
     99       3.5205      0.00000
```

Here the gaps are 2.9238 − 0.7327 = 2.191 eV and 3.2859 − 0.1322 = 3.154 eV, so the hybrid's change is +0.963 eV. HSE06's gaps on the two meshes differ by |3.1554 − 3.1537| = 0.0017 eV.

Heavy atoms' orbitals make up part of the band edges, so r²SCAN was also run with spinors and spin–orbit coupling, self-consistently on a 2×1×1 mesh with the band edges' own points added. Without the coupling it gave edges that are already printed above. These are the edges with it, where each level holds one electron.

```
 k-point     1 :       0.0000    0.0000    0.0000
  band No.  band energies     occupation
    191       0.6721      1.00000
    192       0.6721      1.00000
    193       0.7496      1.00000
    194       0.7496      1.00000
    195       2.9760      0.00000
    196       2.9760      0.00000
    197       3.2627      0.00000
    198       3.2627      0.00000
 k-point     3 :       0.5000    0.5000    0.0000
  band No.  band energies     occupation
    191       0.6000      1.00000
    192       0.6000      1.00000
    193       0.6977      1.00000
    194       0.6977      1.00000
    195       2.8885      0.00000
    196       2.8885      0.00000
    197       3.1780      0.00000
    198       3.1780      0.00000
```

The gap goes from 2.9238 − 0.7327 = 2.191 eV to 2.8885 − 0.7496 = 2.139 eV, a change of -0.052 eV. Added to HSE06's gap, that gives 3.10 eV. The spectrum below leaves the coupling out.

#### Which transitions are allowed

A transition's oscillator strength along an axis is f = ΔE |r|² / (ħ²/2m), with r the dipole between its two states, read from VASP's file WAVEDER. It is added up over degenerate levels, for one spin. ħ²/2m is 3.810 eV Å². Here and below, physical constants are CODATA's. V1 is the highest filled band and C1 the lowest empty one. Here a transition counts as allowed if f reaches 0.05 along some axis, as forbidden if it stays under 0.001, and as weak in between. These are the lowest at the points of the further run, among those from at most the 11 highest filled bands to at most the 7 lowest empty ones, with r²SCAN+rVV10's own energies.

At (-0.4, 0.333, 0):

| ΔE (eV) | From | To | r² along x, y, z (Å²) | f along x | f along y | f along z | Kind |
| --- | --- | --- | --- | --- | --- | --- | --- |
| 2.252 | V1 (Cl p 99%) | C1 (Se p 47% and Cl p 41%) | 0.0012, 0.0062, 0.0415 | 0.0007 | 0.0037 | 0.0245 | weak |
| 2.319 | V2 (Cl p 98%) | C1 (Se p 47% and Cl p 41%) | 0.0008, 0.0011, 0.0149 | 0.0005 | 0.0007 | 0.0091 | weak |
| 2.499 | V1 (Cl p 99%) | C2 (Se p 57% and Cl p 35%) | 0.0005, 0.0014, 0.0031 | 0.0003 | 0.0009 | 0.0021 | weak |
| 2.565 | V2 (Cl p 98%) | C2 (Se p 57% and Cl p 35%) | 0.0000, 0.0044, 0.0001 | 0.0000 | 0.0030 | 0.0001 | weak |
| 2.805 | V1 (Cl p 99%) | C3 (Se p 55% and Cl p 37%) | 0.0103, 0.0006, 0.0022 | 0.0076 | 0.0004 | 0.0016 | weak |
| 2.871 | V2 (Cl p 98%) | C3 (Se p 55% and Cl p 37%) | 0.0018, 0.0002, 0.0001 | 0.0013 | 0.0001 | 0.0000 | weak |
| 3.133 | V3 (Cl p 95%) | C1 (Se p 47% and Cl p 41%) | 0.0010, 0.0010, 0.0008 | 0.0008 | 0.0008 | 0.0006 | forbidden |
| 3.167 | V4 (Cl p 98%) | C1 (Se p 47% and Cl p 41%) | 0.0009, 0.0030, 0.0013 | 0.0008 | 0.0025 | 0.0010 | weak |
| 3.205 | V5 (Cl p 97%) | C1 (Se p 47% and Cl p 41%) | 0.0005, 0.0046, 0.0018 | 0.0004 | 0.0038 | 0.0015 | weak |
| 3.268 | V6 (Cl p 97%) | C1 (Se p 47% and Cl p 41%) | 0.0063, 0.0006, 0.0218 | 0.0054 | 0.0005 | 0.0187 | weak |
| 3.360 | V7 (Cl p 96%) | C1 (Se p 47% and Cl p 41%) | 0.0111, 0.0028, 0.0502 | 0.0098 | 0.0025 | 0.0443 | weak |
| 3.379 | V3 (Cl p 95%) | C2 (Se p 57% and Cl p 35%) | 0.0066, 0.0033, 0.0036 | 0.0059 | 0.0030 | 0.0032 | weak |

At Γ:

| ΔE (eV) | From | To | r² along x, y, z (Å²) | f along x | f along y | f along z | Kind |
| --- | --- | --- | --- | --- | --- | --- | --- |
| 2.295 | V1 (Cl p 99%) | C1 (Se p 46% and Cl p 41%) | 0.0031, 0.0001, 0.0015 | 0.0019 | 0.0001 | 0.0009 | weak |
| 2.340 | V2 (Cl p 99%) | C1 (Se p 46% and Cl p 41%) | 0.0001, 0.0085, 0.0398 | 0.0000 | 0.0053 | 0.0245 | weak |
| 2.548 | V1 (Cl p 99%) | C2 (Se p 56% and Cl p 36%) | 0.0001, 0.0021, 0.0001 | 0.0001 | 0.0014 | 0.0000 | weak |
| 2.592 | V2 (Cl p 99%) | C2 (Se p 56% and Cl p 36%) | 0.0004, 0.0023, 0.0014 | 0.0003 | 0.0016 | 0.0010 | weak |
| 2.642 | V1 (Cl p 99%) | C3 (Se p 56% and Cl p 36%) | 0.0004, 0.0000, 0.0002 | 0.0003 | 0.0000 | 0.0001 | forbidden |
| 2.687 | V2 (Cl p 99%) | C3 (Se p 56% and Cl p 36%) | 0.0000, 0.0022, 0.0135 | 0.0000 | 0.0015 | 0.0095 | weak |
| 3.195 | V3 (Cl p 94%) | C1 (Se p 46% and Cl p 41%) | 0.0012, 0.0027, 0.0015 | 0.0010 | 0.0023 | 0.0012 | weak |
| 3.230 | V4 (Cl p 97%) | C1 (Se p 46% and Cl p 41%) | 0.0006, 0.0003, 0.0014 | 0.0005 | 0.0003 | 0.0012 | weak |
| 3.336 | V5 (Cl p 97%) | C1 (Se p 46% and Cl p 41%) | 0.0001, 0.0025, 0.0088 | 0.0001 | 0.0022 | 0.0077 | weak |
| 3.374 | V6 (Cl p 96%) | C1 (Se p 46% and Cl p 41%) | 0.0087, 0.0001, 0.0078 | 0.0077 | 0.0001 | 0.0069 | weak |
| 3.407 | V7 (Cl p 97%) | C1 (Se p 46% and Cl p 41%) | 0.0001, 0.0052, 0.0024 | 0.0001 | 0.0046 | 0.0022 | weak |
| 3.447 | V3 (Cl p 94%) | C2 (Se p 56% and Cl p 36%) | 0.0102, 0.0172, 0.0004 | 0.0092 | 0.0156 | 0.0004 | weak |

At (0.5, 0.5, 0):

| ΔE (eV) | From | To | r² along x, y, z (Å²) | f along x | f along y | f along z | Kind |
| --- | --- | --- | --- | --- | --- | --- | --- |
| 2.247 | V1 (Cl p 99%) | C1 (Se p 47% and Cl p 41%) | 0.0007, 0.0058, 0.0402 | 0.0004 | 0.0034 | 0.0237 | weak |
| 2.322 | V2 (Cl p 98%) | C1 (Se p 47% and Cl p 41%) | 0.0009, 0.0017, 0.0133 | 0.0006 | 0.0011 | 0.0081 | weak |
| 2.490 | V1 (Cl p 99%) | C2 (Se p 56% and Cl p 35%) | 0.0003, 0.0021, 0.0032 | 0.0002 | 0.0014 | 0.0021 | weak |
| 2.565 | V2 (Cl p 98%) | C2 (Se p 56% and Cl p 35%) | 0.0000, 0.0040, 0.0002 | 0.0000 | 0.0027 | 0.0001 | weak |
| 2.814 | V1 (Cl p 99%) | C3 (Se p 55% and Cl p 37%) | 0.0116, 0.0008, 0.0023 | 0.0086 | 0.0006 | 0.0017 | weak |
| 2.889 | V2 (Cl p 98%) | C3 (Se p 55% and Cl p 37%) | 0.0018, 0.0001, 0.0000 | 0.0014 | 0.0001 | 0.0000 | weak |
| 3.138 | V3 (Cl p 95%) | C1 (Se p 47% and Cl p 41%) | 0.0023, 0.0000, 0.0007 | 0.0019 | 0.0000 | 0.0005 | weak |
| 3.170 | V4 (Cl p 98%) | C1 (Se p 47% and Cl p 41%) | 0.0006, 0.0013, 0.0012 | 0.0005 | 0.0011 | 0.0010 | weak |
| 3.202 | V5 (Cl p 96%) | C1 (Se p 47% and Cl p 41%) | 0.0029, 0.0018, 0.0010 | 0.0024 | 0.0015 | 0.0009 | weak |
| 3.235 | V6 (Cl p 97%) | C1 (Se p 47% and Cl p 41%) | 0.0071, 0.0030, 0.0109 | 0.0060 | 0.0026 | 0.0093 | weak |
| 3.337 | V7 (Cl p 95%) | C1 (Se p 47% and Cl p 41%) | 0.0066, 0.0025, 0.0719 | 0.0058 | 0.0022 | 0.0630 | allowed |
| 3.381 | V3 (Cl p 95%) | C2 (Se p 56% and Cl p 35%) | 0.0060, 0.0015, 0.0034 | 0.0053 | 0.0013 | 0.0030 | weak |

The lowest transition, at (0.5, 0.5, 0), goes from Cl p 99% to Se p 47% and Cl p 41%. It is weak, with f = 0.024 along z. The lowest allowed one at the points listed lies 1.090 eV higher, at (0.5, 0.5, 0).

#### The spectrum

These are rows of VASP's imaginary part, every 0.1 eV and then every 0.5, on the 5×3×3 mesh, from just under the gap, before any shift.

```
  frequency dependent IMAGINARY DIELECTRIC FUNCTION (independent particle, no local field effects) density-density
     E(ev)      X         Y         Z        XY        YZ        ZX
    2.000000    0.000000    0.000000    0.000000    0.000000    0.000000    0.000000
    2.100000    0.000000    0.000000    0.000000    0.000000    0.000000    0.000000
    2.200000    0.000000    0.000000    0.000000    0.000000    0.000000    0.000000
    2.300000    0.005238    0.009402    0.088237   -0.006293    0.027638   -0.019654
    2.400000    0.000000    0.000000    0.000000    0.000000    0.000000    0.000000
    2.500000    0.025083    0.227309    0.164945   -0.012702   -0.121194    0.054287
    2.600000    0.002417    0.072121    0.007489    0.004928   -0.010791    0.002226
    2.700000    0.021278    0.006432    0.051340   -0.001250    0.017174   -0.003034
    2.800000    0.057167    0.013335    0.108924   -0.011257    0.035462   -0.023244
    2.900000    0.000000    0.000000    0.000000    0.000000    0.000000    0.000000
    3.000000    0.000000    0.000000    0.000000    0.000000    0.000000    0.000000
    3.100000    0.000000    0.000000    0.000000    0.000000    0.000000    0.000000
    3.200000    0.074441    0.102331    0.157840   -0.001235    0.055370    0.061753
    3.300000    0.092431    0.061640    0.328930    0.022517    0.088112   -0.009613
    3.400000    0.212614    0.196761    0.515498    0.054932    0.065174   -0.089518
    3.500000    0.275224    0.301696    0.683250    0.062348    0.016350    0.065910
    3.600000    1.627938    1.752941    1.300707   -0.679918    0.360767   -1.006824
    3.700000    1.403902    0.734019    1.364631   -0.503308    0.245311   -0.995395
    3.800000    2.191905    0.762788    1.830182   -0.166224    0.271955   -1.429639
    3.900000    4.107567    0.586191    2.669249   -0.449417    0.395057   -2.580090
    4.000000    1.041258    1.621484    1.216277    0.055385   -0.184953   -0.334961
    4.100000    0.923181    0.969465    0.879302    0.018467    0.055250   -0.274047
    4.200000    1.078722    0.806502    0.782491   -0.210950    0.082968   -0.324261
    4.300000    1.528936    1.130942    1.143185   -0.049198    0.318204   -0.325712
    4.400000    1.273920    0.626593    0.556135   -0.205541    0.055482   -0.069612
    4.500000    1.112593    0.557401    0.524041    0.031359    0.042545   -0.123506
    4.600000    1.278232    1.026030    0.671671    0.109634    0.008850    0.005158
    4.700000    0.935851    1.410516    0.431214   -0.014861   -0.131122    0.082981
    4.800000    1.149170    1.191987    0.411452   -0.292686   -0.234779    0.031219
    4.900000    1.032258    1.649400    0.677961   -0.320168   -0.447769    0.115589
    5.000000    1.052754    0.960591    0.542943   -0.188310   -0.249507    0.109007
    5.100000    0.969774    0.916293    0.434516   -0.039492   -0.150146   -0.154260
    5.200000    0.567484    0.683904    0.324361    0.094315   -0.035919   -0.076193
    5.300000    0.845504    1.164860    0.434261   -0.019384   -0.321782   -0.020774
    5.400000    0.573092    0.807488    0.415891    0.115155   -0.055788   -0.023018
    5.500000    0.450861    0.771902    0.307772    0.124736   -0.037395    0.019641
    5.600000    0.483922    0.376646    0.443722   -0.130366   -0.135622    0.016867
    5.700000    0.527094    0.490960    0.208002   -0.158711   -0.057692    0.008888
    5.800000    0.581872    0.543452    0.200908    0.008929   -0.172028   -0.137975
    5.900000    0.279585    0.739006    0.168609    0.172839   -0.245487   -0.085631
    6.000000    0.423998    1.135393    0.180944    0.099694   -0.249495   -0.090627
    6.100000    0.325377    0.496498    0.130553   -0.006338   -0.141328   -0.036827
    6.200000    0.809382    0.198284    0.159592   -0.231659    0.090696   -0.309556
    6.300000    0.269821    0.135868    0.085416   -0.044472    0.034327   -0.120370
    6.400000    0.392610    0.448745    0.128443    0.193475    0.045735   -0.041236
    6.500000    0.210346    0.214693    0.089308    0.067566   -0.035533   -0.064584
    6.600000    0.658471    0.567683    0.126763    0.182324    0.027787    0.017437
    6.700000    0.334008    0.255447    0.143023    0.020557    0.016318   -0.012170
    6.800000    0.460926    0.370167    0.371453    0.059584    0.074400   -0.072845
    6.900000    0.272943    0.257681    0.201688   -0.007517    0.044748    0.008792
    7.000000    0.401816    0.356986    0.290747   -0.023230   -0.013430    0.114876
    7.100000    0.700348    0.765013    0.929036   -0.128227   -0.137009    0.279616
    7.200000    0.531538    0.646871    0.753338    0.051329    0.075065    0.039933
    7.300000    0.737616    0.831749    0.713262    0.043945   -0.058675    0.019750
    7.400000    0.672919    0.571160    0.545202   -0.055575   -0.075401    0.069794
    7.500000    1.291130    0.903096    0.929228    0.073888    0.062253    0.000463
    7.600000    1.056200    0.926442    0.960828    0.106133   -0.046615    0.088242
    7.700000    1.746225    0.937368    0.825837    0.014508    0.185459   -0.028527
    7.800000    1.980686    1.587342    1.373133   -0.013510    0.279813   -0.083613
    7.900000    2.065236    2.206860    1.691569   -0.234380    0.145747    0.049781
    8.000000    2.137409    2.160617    2.671544    0.038951    0.365110    0.296331
    8.100000    2.339235    2.484174    2.215132   -0.045161    0.146469   -0.204115
    8.200000    2.549330    2.334032    2.768049   -0.213723   -0.003427   -0.377575
    8.300000    2.522637    2.726559    2.452591   -0.091756   -0.111114   -0.086040
    8.400000    2.439242    1.887136    2.124852    0.209716   -0.111602   -0.003377
    8.500000    2.564051    1.782498    2.071332    0.020321   -0.101162    0.063914
    8.600000    3.458658    2.234280    2.742504   -0.038948   -0.216322    0.372390
    8.700000    3.485303    2.433354    2.942559    0.206111    0.023992    0.671363
    8.800000    2.765101    3.075598    2.800785    0.114481   -0.341821   -0.066514
    8.900000    3.024736    3.461856    3.198559    0.018749   -0.537665   -0.139369
    9.000000    9.528231    4.782305   10.886609    2.191779    2.203298    6.791367
    9.100000    3.507851    3.056342    3.388583   -0.360348   -0.395005    0.234599
    9.200000    4.057505    3.555148    3.929876   -0.527198   -0.381002    0.202576
    9.300000    4.022984    3.874686    3.960003   -0.468075   -0.460241    0.544411
    9.400000    3.857687    3.561317    4.295781   -0.249876   -0.452174    0.324238
    9.500000    3.952861    3.767011    4.203007    0.035518   -0.331282    0.024851
    9.600000    3.688627    3.686610    3.974796    0.101243   -0.309919    0.093622
    9.700000    4.159270    3.937587    4.020099    0.153798   -0.399323    0.235716
    9.800000    4.476138    4.265007    4.834989   -0.062564   -0.353461    0.397073
    9.900000    4.273790    4.742854    4.532657   -0.397686   -0.487594    0.130232
   10.000000    4.373284    4.569909    4.789971   -0.102307   -0.517010    0.420905
   10.100000    5.407328    5.030864    4.631739   -0.292115   -0.221742    0.262410
   10.200000    5.263489    6.480342    5.987620   -0.711174   -0.728839    0.159596
   10.300000    6.904030    6.641933    6.565106    0.669875   -0.733458   -0.093526
   10.400000    4.938556    5.662544    5.411093   -0.116254   -0.307801    0.306858
   10.500000    4.474679    5.165433    4.970393   -0.192372   -0.343420    0.052482
   10.600000    4.353845    5.086685    4.910193   -0.289272   -0.279604    0.162035
   10.700000    4.988931    5.343347    5.283309   -0.205241   -0.396342    0.173338
   10.800000    5.436003    6.156800    5.496144   -0.062436   -0.111211    0.089635
   10.900000    5.287807    5.388963    5.650862   -0.103293   -0.043241    0.364833
   11.000000    5.262142    6.028966    5.653078   -0.061108   -0.022125    0.348285
   11.100000    5.621778    6.117634    6.047357   -0.179569   -0.158370    0.212436
   11.200000    6.445097    6.568809    6.551652   -0.056497    0.137936    0.247418
   11.300000    6.486981    6.019808    5.844576    0.110671   -0.066690    0.306530
   11.400000    6.095485    5.996867    5.538417    0.208765    0.337351    0.096437
   11.500000    5.545105    5.520969    5.197833    0.192889    0.157341    0.229288
   11.600000    5.274192    5.188287    5.225284    0.384951   -0.006488    0.117054
   11.700000    4.981881    5.140048    4.996010    0.159109   -0.016806    0.050972
   11.800000    4.659112    4.395575    4.569527    0.171468   -0.186541   -0.062256
   11.900000    4.598060    4.393033    4.719623    0.190759    0.118127   -0.229989
   12.000000    4.345266    4.037741    4.442963    0.018667    0.081453   -0.099337
   12.100000    4.022818    4.060773    4.368464    0.091271    0.067608    0.123399
   12.200000    4.040197    4.052709    4.081936    0.025868    0.040248    0.062717
   12.500000    3.549328    3.625687    3.580298   -0.038694    0.124259    0.140538
   13.000000    2.877973    3.046395    2.803991    0.135032    0.121876    0.026338
   13.500000    2.418706    2.657089    2.603891    0.042603    0.115421    0.082024
   14.000000    2.275905    2.308501    2.570369   -0.065737    0.120480   -0.097132
   14.500000    2.202919    2.129378    2.335199    0.109216    0.031671    0.038910
   15.000000    2.085271    1.987371    2.050024    0.039422    0.119774   -0.038147
   15.500000    1.900799    1.637443    1.654805    0.019994    0.152015   -0.226009
   16.000000    1.471357    1.324586    1.387415   -0.042716    0.113780   -0.102603
   16.500000    1.242322    1.201951    1.192240   -0.002336    0.087719   -0.038425
   17.000000    1.070263    1.022628    1.058896    0.004752   -0.008224   -0.017635
   17.500000    0.936364    0.986274    1.022335    0.039718    0.017005   -0.009615
   18.000000    0.850847    0.875018    0.855101   -0.000649   -0.037029    0.029602
   18.500000    0.741574    0.739379    0.744816    0.014589    0.014504    0.006041
   19.000000    0.684369    0.740362    0.698125   -0.009460   -0.009113    0.004296
   19.500000    0.601928    0.663356    0.630351    0.005509   -0.018880   -0.020721
   20.000000    0.622522    0.635284    0.639949    0.002389   -0.028367    0.030312
   20.500000    0.529238    0.593418    0.552656    0.004540    0.020926    0.009037
   21.000000    0.516651    0.531987    0.502675    0.009951   -0.009719    0.013224
   21.500000    0.505769    0.528593    0.514335    0.019213    0.024895   -0.007440
   22.000000    0.401344    0.416432    0.406697    0.013965    0.025076   -0.018117
   22.500000    0.368988    0.353724    0.367295    0.011255    0.015790   -0.020054
   23.000000    0.326297    0.314992    0.310622   -0.005970    0.013489   -0.007044
```

Every transition under 30 eV was moved up by the 0.956 eV that brings the gap to HSE06's, with its dipole kept, and ε₁ was found again. That takes the mean static permittivity from 3.30 to 3.08, with principal values from 2.99 to 3.15.

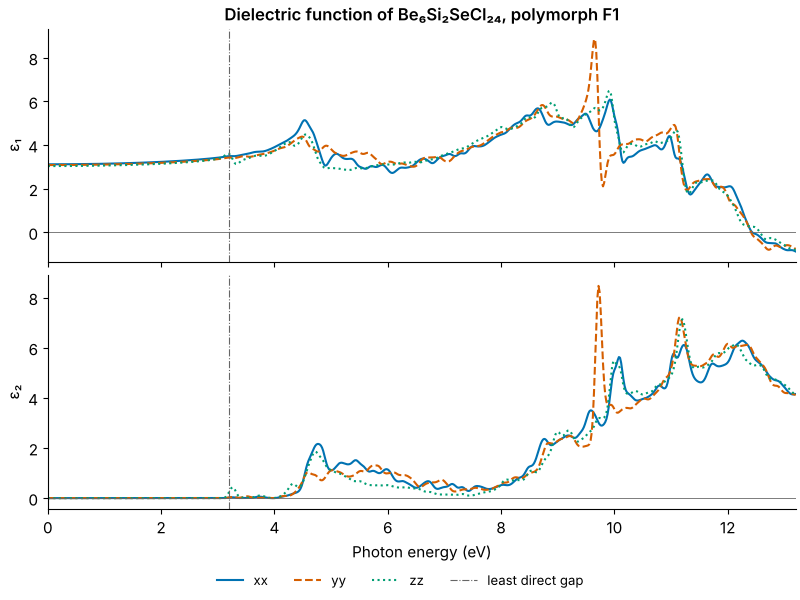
The real (top) and imaginary (bottom) diagonal parts of the dielectric tensor from independent transitions in r²SCAN+rVV10, moved up by 0.96 eV to HSE06's gap, smoothed by 0.05 eV.

The table gives the tensor that results, in the axes above, each value as a mean over 0.02 eV. The complex index is n + ik = √ε, the absorption coefficient is α = 4πk/λ, and the reflectance face on is |(√ε − 1)/(√ε + 1)|². In the table n, k and α are those of the mean of the tensor's diagonal, and R is the mean over its three principal polarisations.

| Energy (eV) | ε₁ xx | ε₁ yy | ε₁ zz | ε₁ xy | ε₁ xz | ε₁ yz | ε₂ xx | ε₂ yy | ε₂ zz | ε₂ xy | ε₂ xz | ε₂ yz | n | k | α (1/µm) | R (%) |
| --- | --- | --- | --- | --- | --- | --- | --- | --- | --- | --- | --- | --- | --- | --- | --- | --- |
| 0.0 | 3.12 | 3.08 | 3.04 | -0.03 | -0.06 | -0.03 | 0.00 | 0.00 | 0.00 | 0.00 | 0.00 | 0.00 | 1.754 | 0.000 | 0.00 | 7.5 |
| 0.5 | 3.12 | 3.09 | 3.04 | -0.03 | -0.06 | -0.03 | 0.00 | 0.00 | 0.00 | 0.00 | 0.00 | 0.00 | 1.756 | 0.000 | 0.00 | 7.5 |
| 1.0 | 3.14 | 3.11 | 3.06 | -0.03 | -0.06 | -0.03 | 0.00 | 0.00 | 0.00 | 0.00 | 0.00 | 0.00 | 1.761 | 0.000 | 0.00 | 7.6 |
| 1.5 | 3.18 | 3.14 | 3.09 | -0.04 | -0.07 | -0.03 | 0.00 | 0.00 | 0.00 | 0.00 | 0.00 | 0.00 | 1.771 | 0.000 | 0.00 | 7.7 |
| 2.0 | 3.23 | 3.18 | 3.14 | -0.04 | -0.08 | -0.02 | 0.00 | 0.00 | 0.00 | 0.00 | 0.00 | 0.00 | 1.784 | 0.000 | 0.00 | 7.9 |
| 2.3 | 3.27 | 3.22 | 3.18 | -0.04 | -0.08 | -0.02 | 0.00 | 0.00 | 0.00 | 0.00 | 0.00 | 0.00 | 1.796 | 0.000 | 0.00 | 8.1 |
| 2.4 | 3.29 | 3.23 | 3.20 | -0.04 | -0.09 | -0.02 | 0.00 | 0.00 | 0.00 | 0.00 | 0.00 | 0.00 | 1.800 | 0.000 | 0.00 | 8.2 |
| 2.5 | 3.30 | 3.25 | 3.22 | -0.04 | -0.09 | -0.02 | 0.00 | 0.00 | 0.00 | 0.00 | 0.00 | 0.00 | 1.805 | 0.000 | 0.00 | 8.2 |
| 2.6 | 3.32 | 3.27 | 3.24 | -0.04 | -0.09 | -0.02 | 0.00 | 0.00 | 0.00 | 0.00 | 0.00 | 0.00 | 1.810 | 0.000 | 0.00 | 8.3 |
| 2.7 | 3.34 | 3.28 | 3.26 | -0.04 | -0.10 | -0.02 | 0.00 | 0.00 | 0.00 | 0.00 | 0.00 | 0.00 | 1.816 | 0.000 | 0.00 | 8.4 |
| 2.8 | 3.37 | 3.30 | 3.29 | -0.05 | -0.11 | -0.01 | 0.00 | 0.00 | 0.00 | 0.00 | 0.00 | 0.00 | 1.822 | 0.000 | 0.00 | 8.5 |
| 2.9 | 3.39 | 3.33 | 3.32 | -0.05 | -0.11 | -0.01 | 0.00 | 0.00 | 0.00 | 0.00 | 0.00 | 0.00 | 1.830 | 0.000 | 0.00 | 8.6 |
| 3.0 | 3.42 | 3.35 | 3.37 | -0.05 | -0.12 | 0.00 | 0.00 | 0.00 | 0.00 | 0.00 | 0.00 | 0.00 | 1.839 | 0.000 | 0.00 | 8.7 |
| 3.1 | 3.45 | 3.38 | 3.45 | -0.06 | -0.14 | 0.02 | 0.00 | 0.00 | 0.00 | 0.00 | 0.00 | 0.00 | 1.852 | 0.000 | 0.00 | 8.9 |
| 3.2 | 3.52 | 3.46 | 3.88 | -0.09 | -0.24 | 0.16 | 0.00 | 0.00 | 0.00 | 0.00 | 0.00 | 0.00 | 1.903 | 0.000 | 0.00 | 9.7 |
| 3.3 | 3.46 | 3.36 | 2.68 | -0.01 | 0.03 | -0.23 | 0.02 | 0.04 | 0.29 | -0.02 | -0.06 | 0.10 | 1.780 | 0.032 | 1.08 | 7.9 |
| 3.4 | 3.54 | 3.47 | 3.28 | -0.04 | -0.10 | -0.07 | 0.00 | 0.00 | 0.00 | 0.00 | 0.00 | 0.00 | 1.851 | 0.000 | 0.00 | 8.9 |
| 3.5 | 3.58 | 3.53 | 3.36 | -0.05 | -0.14 | -0.04 | 0.01 | 0.05 | 0.02 | 0.00 | 0.01 | -0.01 | 1.868 | 0.007 | 0.27 | 9.2 |
| 3.6 | 3.65 | 3.47 | 3.46 | -0.06 | -0.16 | -0.01 | 0.00 | 0.00 | 0.00 | 0.00 | 0.00 | 0.00 | 1.877 | 0.000 | 0.02 | 9.3 |
| 3.7 | 3.69 | 3.54 | 3.53 | -0.07 | -0.18 | 0.00 | 0.08 | 0.01 | 0.11 | -0.01 | -0.02 | 0.04 | 1.894 | 0.017 | 0.65 | 9.5 |
| 3.8 | 3.70 | 3.60 | 3.51 | -0.05 | -0.17 | -0.02 | 0.02 | 0.01 | 0.04 | 0.00 | -0.01 | 0.02 | 1.898 | 0.007 | 0.26 | 9.6 |
| 3.9 | 3.79 | 3.65 | 3.58 | -0.07 | -0.20 | -0.03 | 0.00 | 0.00 | 0.00 | 0.00 | 0.00 | 0.00 | 1.916 | 0.000 | 0.00 | 9.9 |
| 4.0 | 3.90 | 3.74 | 3.72 | -0.07 | -0.23 | 0.00 | 0.00 | 0.00 | 0.00 | 0.00 | 0.00 | 0.00 | 1.945 | 0.000 | 0.00 | 10.3 |
| 4.1 | 4.05 | 3.87 | 3.93 | -0.07 | -0.25 | 0.05 | 0.04 | 0.05 | 0.04 | 0.01 | 0.00 | 0.03 | 1.988 | 0.011 | 0.44 | 10.9 |
| 4.2 | 4.16 | 3.90 | 4.09 | -0.09 | -0.40 | 0.03 | 0.05 | 0.06 | 0.15 | 0.02 | 0.03 | 0.08 | 2.012 | 0.022 | 0.93 | 11.3 |
| 4.3 | 4.38 | 4.11 | 4.31 | -0.10 | -0.52 | -0.02 | 0.16 | 0.11 | 0.73 | 0.04 | -0.06 | 0.16 | 2.068 | 0.080 | 3.50 | 12.2 |
| 4.4 | 4.58 | 4.33 | 3.99 | -0.19 | -0.57 | -0.04 | 0.19 | 0.31 | 0.32 | 0.15 | -0.12 | -0.07 | 2.075 | 0.066 | 2.95 | 12.2 |
| 4.5 | 5.19 | 4.43 | 4.41 | -0.52 | -1.00 | 0.26 | 0.33 | 0.66 | 0.39 | -0.02 | -0.06 | -0.09 | 2.165 | 0.107 | 4.89 | 13.5 |
| 4.6 | 4.85 | 3.84 | 4.34 | -0.21 | -0.79 | 0.02 | 1.48 | 1.04 | 1.22 | -0.47 | -1.04 | 0.36 | 2.105 | 0.296 | 13.78 | 13.5 |
| 4.7 | 4.66 | 3.96 | 3.95 | 0.27 | -0.23 | -0.18 | 2.17 | 0.89 | 2.13 | -0.39 | -1.57 | 0.36 | 2.089 | 0.414 | 19.73 | 14.6 |
| 4.8 | 3.64 | 3.64 | 3.22 | 0.05 | 0.35 | -0.27 | 2.03 | 0.65 | 1.50 | 0.00 | -1.10 | 0.13 | 1.906 | 0.365 | 17.76 | 12.1 |
| 4.9 | 2.77 | 4.01 | 2.80 | 0.20 | 0.92 | -0.37 | 1.60 | 0.86 | 1.38 | -0.12 | -0.58 | 0.04 | 1.822 | 0.351 | 17.41 | 11.2 |
| 5.0 | 3.33 | 3.78 | 2.90 | 0.08 | 0.60 | -0.17 | 0.90 | 1.01 | 0.93 | 0.08 | -0.21 | -0.01 | 1.845 | 0.257 | 13.03 | 9.7 |
| 5.1 | 3.72 | 3.68 | 2.99 | -0.17 | 0.37 | -0.07 | 1.26 | 0.96 | 0.90 | -0.15 | -0.46 | 0.02 | 1.882 | 0.277 | 14.32 | 10.3 |
| 5.2 | 3.22 | 3.36 | 2.76 | 0.16 | 0.61 | -0.05 | 1.25 | 1.04 | 0.94 | -0.21 | -0.26 | 0.09 | 1.790 | 0.300 | 15.81 | 9.3 |
| 5.3 | 3.39 | 3.54 | 2.85 | 0.04 | 0.46 | -0.30 | 1.24 | 0.83 | 0.82 | -0.11 | -0.10 | 0.23 | 1.824 | 0.264 | 14.19 | 9.4 |
| 5.4 | 3.64 | 3.66 | 2.93 | 0.22 | 0.39 | -0.39 | 1.22 | 0.74 | 0.54 | 0.08 | -0.04 | 0.10 | 1.860 | 0.225 | 12.30 | 9.6 |
| 5.5 | 2.89 | 3.59 | 2.93 | -0.07 | 0.36 | -0.30 | 1.33 | 1.14 | 0.70 | 0.35 | -0.05 | 0.02 | 1.795 | 0.294 | 16.40 | 9.2 |
| 5.6 | 2.86 | 3.56 | 2.96 | -0.22 | 0.37 | -0.37 | 1.29 | 0.91 | 0.55 | -0.03 | 0.05 | 0.05 | 1.787 | 0.257 | 14.57 | 8.8 |
| 5.7 | 3.32 | 3.59 | 3.09 | -0.16 | 0.19 | -0.37 | 0.90 | 1.31 | 0.49 | -0.10 | 0.10 | -0.19 | 1.842 | 0.244 | 14.11 | 9.4 |
| 5.8 | 3.05 | 3.53 | 3.15 | -0.10 | 0.08 | -0.27 | 1.00 | 1.19 | 0.48 | -0.27 | 0.02 | -0.22 | 1.817 | 0.245 | 14.42 | 9.2 |
| 5.9 | 3.38 | 3.06 | 3.17 | -0.01 | 0.03 | -0.12 | 0.96 | 0.96 | 0.44 | -0.22 | -0.04 | -0.15 | 1.803 | 0.218 | 13.05 | 8.8 |
| 6.0 | 2.93 | 3.23 | 3.12 | 0.17 | 0.04 | -0.10 | 1.27 | 1.09 | 0.56 | -0.14 | -0.18 | -0.22 | 1.780 | 0.274 | 16.63 | 8.9 |
| 6.1 | 2.72 | 3.34 | 3.11 | 0.12 | 0.16 | -0.16 | 0.78 | 1.18 | 0.49 | -0.02 | -0.05 | -0.29 | 1.764 | 0.232 | 14.33 | 8.4 |
| 6.2 | 2.91 | 3.01 | 3.09 | 0.17 | 0.12 | -0.03 | 0.56 | 0.75 | 0.40 | -0.01 | -0.04 | -0.18 | 1.741 | 0.164 | 10.33 | 7.7 |
| 6.3 | 2.91 | 3.35 | 3.28 | 0.06 | 0.15 | -0.09 | 0.70 | 0.82 | 0.48 | 0.08 | -0.19 | -0.20 | 1.793 | 0.187 | 11.92 | 8.5 |
| 6.4 | 2.96 | 3.00 | 3.17 | -0.04 | 0.24 | 0.03 | 0.62 | 1.02 | 0.39 | 0.16 | -0.05 | -0.18 | 1.755 | 0.193 | 12.51 | 8.1 |
| 6.5 | 3.19 | 2.98 | 3.26 | -0.12 | 0.10 | -0.08 | 0.37 | 0.62 | 0.48 | -0.09 | 0.05 | -0.17 | 1.779 | 0.138 | 9.06 | 8.1 |
| 6.6 | 3.41 | 3.40 | 3.18 | -0.09 | 0.15 | -0.06 | 0.46 | 0.34 | 0.26 | -0.10 | -0.03 | -0.05 | 1.827 | 0.096 | 6.45 | 8.7 |
| 6.7 | 3.37 | 3.37 | 3.33 | 0.12 | 0.00 | -0.10 | 0.75 | 0.64 | 0.23 | -0.38 | 0.02 | -0.07 | 1.838 | 0.148 | 10.02 | 9.1 |
| 6.8 | 2.97 | 3.26 | 3.27 | 0.18 | 0.18 | 0.02 | 0.53 | 0.60 | 0.24 | 0.11 | -0.19 | -0.21 | 1.784 | 0.128 | 8.83 | 8.2 |
| 6.9 | 3.42 | 3.46 | 3.46 | -0.02 | 0.11 | 0.01 | 0.39 | 0.60 | 0.13 | 0.14 | -0.09 | -0.21 | 1.859 | 0.101 | 7.06 | 9.2 |
| 7.0 | 3.51 | 3.18 | 3.56 | -0.07 | 0.12 | 0.09 | 0.54 | 0.64 | 0.14 | -0.08 | -0.14 | -0.17 | 1.852 | 0.119 | 8.41 | 9.2 |
| 7.1 | 3.70 | 3.10 | 3.63 | -0.05 | 0.04 | 0.24 | 0.57 | 0.47 | 0.15 | -0.07 | -0.14 | -0.10 | 1.867 | 0.106 | 7.65 | 9.3 |
| 7.2 | 3.39 | 3.62 | 3.74 | 0.13 | 0.23 | 0.04 | 0.43 | 0.38 | 0.14 | -0.01 | -0.04 | 0.02 | 1.895 | 0.084 | 6.10 | 9.6 |
| 7.3 | 3.76 | 3.78 | 3.90 | 0.13 | 0.16 | 0.02 | 0.53 | 0.45 | 0.21 | -0.05 | -0.22 | 0.09 | 1.955 | 0.102 | 7.51 | 10.6 |
| 7.4 | 3.69 | 3.89 | 3.92 | 0.07 | 0.24 | -0.03 | 0.21 | 0.37 | 0.08 | 0.06 | -0.06 | -0.01 | 1.958 | 0.056 | 4.17 | 10.5 |
| 7.5 | 4.05 | 3.94 | 4.06 | 0.00 | 0.29 | 0.06 | 0.40 | 0.39 | 0.11 | 0.16 | -0.08 | -0.03 | 2.005 | 0.075 | 5.68 | 11.3 |
| 7.6 | 4.00 | 4.00 | 4.26 | -0.02 | 0.22 | 0.01 | 0.45 | 0.35 | 0.19 | -0.04 | -0.08 | 0.09 | 2.023 | 0.081 | 6.25 | 11.5 |
| 7.7 | 3.97 | 4.13 | 4.36 | -0.05 | 0.24 | -0.05 | 0.46 | 0.37 | 0.24 | 0.04 | 0.01 | -0.03 | 2.041 | 0.088 | 6.84 | 11.8 |
| 7.8 | 4.19 | 4.24 | 4.46 | -0.08 | 0.27 | -0.04 | 0.33 | 0.35 | 0.22 | -0.01 | 0.02 | 0.06 | 2.074 | 0.073 | 5.75 | 12.3 |
| 7.9 | 4.39 | 4.45 | 4.64 | -0.07 | 0.30 | -0.13 | 0.49 | 0.56 | 0.40 | -0.04 | 0.09 | 0.12 | 2.123 | 0.114 | 9.14 | 13.0 |
| 8.0 | 4.51 | 4.70 | 4.91 | -0.09 | 0.24 | -0.19 | 0.55 | 0.55 | 0.55 | -0.04 | 0.24 | -0.06 | 2.173 | 0.126 | 10.20 | 13.8 |
| 8.1 | 4.58 | 4.65 | 4.70 | 0.06 | 0.03 | -0.02 | 0.44 | 0.50 | 0.78 | -0.08 | 0.04 | -0.10 | 2.160 | 0.133 | 10.93 | 13.6 |
| 8.2 | 4.89 | 4.85 | 4.73 | 0.00 | 0.12 | -0.13 | 0.55 | 0.77 | 0.71 | 0.05 | -0.05 | 0.05 | 2.202 | 0.154 | 12.81 | 14.3 |
| 8.3 | 4.98 | 4.80 | 4.88 | -0.07 | 0.12 | -0.05 | 0.87 | 0.86 | 0.80 | -0.02 | 0.13 | -0.06 | 2.219 | 0.190 | 15.98 | 14.6 |
| 8.4 | 5.22 | 5.04 | 5.09 | 0.07 | -0.02 | 0.00 | 0.72 | 0.74 | 0.63 | 0.04 | 0.06 | -0.04 | 2.267 | 0.154 | 13.08 | 15.2 |
| 8.5 | 5.13 | 5.13 | 5.30 | -0.09 | 0.12 | -0.09 | 1.45 | 1.03 | 1.16 | 0.12 | -0.14 | -0.02 | 2.293 | 0.264 | 22.75 | 16.0 |
| 8.6 | 5.67 | 5.33 | 5.10 | -0.17 | 0.19 | 0.18 | 1.37 | 1.10 | 0.99 | 0.09 | -0.04 | -0.07 | 2.330 | 0.247 | 21.55 | 16.4 |
| 8.7 | 5.73 | 5.87 | 5.78 | -0.18 | 0.21 | 0.04 | 2.24 | 1.41 | 1.23 | -0.08 | 0.00 | 0.22 | 2.430 | 0.335 | 29.53 | 18.2 |
| 8.8 | 4.82 | 5.59 | 5.70 | -0.15 | 0.32 | -0.18 | 2.42 | 2.44 | 1.68 | -0.07 | -0.01 | 0.22 | 2.363 | 0.461 | 41.12 | 18.0 |
| 8.9 | 5.15 | 5.35 | 6.18 | 0.03 | 0.36 | -0.01 | 2.01 | 2.16 | 1.78 | -0.23 | 0.10 | 0.14 | 2.394 | 0.414 | 37.34 | 18.1 |
| 9.0 | 5.21 | 5.41 | 5.47 | -0.04 | -0.17 | -0.35 | 2.33 | 2.36 | 2.97 | 0.03 | 0.34 | 0.49 | 2.377 | 0.537 | 48.96 | 18.8 |
| 9.1 | 5.07 | 5.11 | 5.32 | -0.14 | -0.07 | -0.53 | 2.45 | 2.37 | 2.50 | -0.12 | -0.39 | 0.11 | 2.333 | 0.522 | 48.19 | 18.0 |
| 9.2 | 4.87 | 4.92 | 5.00 | 0.14 | 0.40 | -0.50 | 2.53 | 2.50 | 2.99 | -0.13 | -0.12 | 0.06 | 2.295 | 0.582 | 54.25 | 18.1 |
| 9.3 | 4.93 | 4.60 | 4.78 | 0.19 | 0.42 | -0.42 | 2.31 | 2.33 | 2.27 | -0.13 | -0.07 | -0.03 | 2.243 | 0.514 | 48.45 | 16.8 |
| 9.4 | 5.20 | 5.37 | 5.26 | 0.09 | 0.39 | -0.54 | 2.59 | 2.08 | 2.31 | 0.09 | 0.11 | -0.04 | 2.350 | 0.495 | 47.19 | 18.0 |
| 9.5 | 5.52 | 6.02 | 5.43 | 0.04 | 0.55 | -0.61 | 2.91 | 2.26 | 2.47 | 0.03 | 0.08 | -0.10 | 2.435 | 0.523 | 50.35 | 19.3 |
| 9.6 | 4.83 | 7.23 | 5.46 | 0.08 | 0.32 | -0.75 | 3.44 | 1.92 | 2.59 | 0.07 | 0.30 | -0.26 | 2.475 | 0.535 | 52.06 | 20.1 |
| 9.7 | 4.38 | 13.57 | 5.89 | -0.10 | -0.16 | -2.69 | 3.24 | 13.40 | 3.50 | 0.51 | 0.35 | -3.06 | 3.029 | 1.108 | 108.92 | 26.9 |
| 9.8 | 5.22 | 1.73 | 5.70 | -0.14 | 0.23 | 0.82 | 2.83 | 4.84 | 3.17 | -0.10 | -0.10 | -1.00 | 2.210 | 0.818 | 81.23 | 21.8 |
| 9.9 | 5.92 | 3.68 | 6.28 | 0.02 | 0.99 | 0.66 | 3.03 | 3.61 | 3.29 | -0.05 | 0.35 | -0.41 | 2.401 | 0.689 | 69.10 | 20.6 |
| 10.0 | 3.86 | 3.22 | 3.29 | -1.14 | -2.39 | -0.47 | 6.02 | 3.48 | 7.11 | 0.54 | 3.05 | 0.31 | 2.235 | 1.239 | 125.59 | 26.7 |
| 10.1 | 2.41 | 4.02 | 2.89 | 0.05 | 1.37 | -0.61 | 10.20 | 3.78 | 9.05 | -1.89 | -5.73 | 1.05 | 2.386 | 1.608 | 164.63 | 29.0 |
| 10.2 | 3.40 | 4.06 | 4.03 | 0.13 | 0.63 | -0.28 | 4.10 | 3.59 | 4.16 | -0.49 | 0.51 | -0.43 | 2.160 | 0.914 | 94.53 | 20.1 |
| 10.3 | 3.28 | 4.19 | 4.13 | 0.26 | -0.03 | -0.06 | 4.05 | 3.49 | 4.12 | -0.18 | 0.50 | -0.39 | 2.162 | 0.899 | 93.84 | 20.0 |
| 10.4 | 3.64 | 4.25 | 3.88 | 0.31 | -0.14 | 0.00 | 3.84 | 3.93 | 4.31 | -0.22 | 0.18 | -0.44 | 2.185 | 0.922 | 97.17 | 20.6 |
| 10.5 | 3.81 | 4.26 | 4.05 | 0.11 | 0.06 | -0.01 | 3.88 | 4.15 | 3.98 | -0.01 | 0.07 | -0.30 | 2.206 | 0.908 | 96.66 | 20.5 |
| 10.6 | 4.00 | 4.30 | 4.17 | 0.04 | 0.16 | -0.06 | 4.14 | 3.94 | 4.33 | -0.07 | 0.16 | -0.39 | 2.239 | 0.924 | 99.27 | 21.0 |
| 10.7 | 3.95 | 4.32 | 4.24 | -0.16 | 0.02 | 0.06 | 4.07 | 4.15 | 4.25 | 0.07 | 0.14 | -0.53 | 2.243 | 0.927 | 100.51 | 21.1 |
| 10.8 | 3.70 | 4.43 | 3.84 | -0.31 | -0.06 | 0.01 | 4.75 | 4.30 | 4.47 | -0.15 | 0.23 | -0.54 | 2.238 | 1.007 | 110.23 | 22.2 |
| 10.9 | 3.90 | 4.42 | 4.04 | -0.06 | 0.16 | 0.17 | 4.41 | 5.06 | 4.79 | -0.32 | 0.06 | -0.42 | 2.282 | 1.042 | 115.12 | 23.0 |
| 11.0 | 5.33 | 5.05 | 4.33 | -0.25 | 0.02 | 0.42 | 5.17 | 5.19 | 4.86 | -0.58 | 0.52 | -0.14 | 2.446 | 1.037 | 115.60 | 24.4 |
| 11.1 | 3.49 | 6.44 | 5.12 | -0.13 | -0.38 | -0.19 | 4.77 | 6.61 | 5.65 | -0.36 | 0.21 | -0.13 | 2.509 | 1.131 | 127.29 | 26.1 |
| 11.2 | 2.52 | 2.20 | 2.68 | 0.64 | 0.61 | 0.57 | 6.12 | 6.66 | 7.36 | -0.25 | -0.40 | -0.97 | 2.193 | 1.530 | 173.71 | 30.2 |
| 11.3 | 1.35 | 1.72 | 1.39 | -0.06 | 0.32 | 0.51 | 5.75 | 5.06 | 5.60 | 0.12 | 0.70 | -0.41 | 1.892 | 1.446 | 165.61 | 27.6 |
| 11.4 | 2.04 | 2.41 | 2.45 | 0.01 | -0.21 | 0.33 | 4.97 | 5.33 | 5.18 | -0.20 | 0.22 | -0.23 | 1.993 | 1.294 | 149.51 | 25.1 |
| 11.5 | 2.15 | 2.25 | 2.20 | 0.06 | 0.03 | 0.50 | 4.68 | 5.37 | 5.51 | -0.22 | 0.23 | -0.22 | 1.979 | 1.310 | 152.70 | 25.3 |
| 11.6 | 2.60 | 2.41 | 2.42 | 0.09 | -0.03 | 0.36 | 4.67 | 5.47 | 5.35 | -0.24 | 0.26 | -0.28 | 2.025 | 1.275 | 149.88 | 24.8 |
| 11.7 | 2.54 | 2.58 | 2.38 | 0.32 | -0.12 | 0.56 | 5.58 | 5.66 | 5.50 | -0.10 | 0.07 | -0.33 | 2.075 | 1.344 | 159.34 | 26.4 |
| 11.8 | 2.09 | 1.69 | 2.23 | 0.18 | 0.10 | 0.61 | 4.96 | 5.40 | 5.79 | 0.02 | 0.14 | 0.16 | 1.968 | 1.368 | 163.57 | 26.4 |
| 11.9 | 2.19 | 2.11 | 1.98 | 0.19 | -0.03 | 0.31 | 5.30 | 5.98 | 5.87 | -0.22 | 0.23 | 0.00 | 2.023 | 1.413 | 170.43 | 27.3 |
| 12.0 | 2.08 | 1.63 | 1.85 | 0.23 | -0.19 | 0.31 | 5.30 | 6.56 | 6.01 | 0.10 | 0.15 | -0.16 | 2.011 | 1.481 | 180.10 | 28.5 |
| 12.1 | 2.19 | 1.53 | 1.47 | 0.28 | -0.12 | 0.49 | 6.04 | 5.77 | 6.12 | -0.10 | 0.25 | 0.24 | 1.994 | 1.498 | 183.77 | 29.0 |
| 12.2 | 1.52 | 1.00 | 0.66 | 0.38 | -0.13 | 0.15 | 6.08 | 5.93 | 6.04 | -0.16 | 0.23 | 0.40 | 1.892 | 1.589 | 196.48 | 30.6 |
| 12.3 | 0.54 | 0.70 | 0.28 | 0.34 | -0.20 | 0.35 | 6.20 | 6.18 | 5.36 | 0.10 | 0.18 | -0.01 | 1.795 | 1.647 | 205.35 | 31.9 |
| 12.4 | -0.16 | 0.04 | 0.02 | 0.32 | -0.10 | 0.12 | 5.90 | 6.21 | 5.21 | 0.25 | 0.07 | 0.22 | 1.694 | 1.704 | 214.16 | 33.3 |
| 12.5 | 0.10 | 0.07 | 0.35 | 0.16 | -0.15 | 0.01 | 5.48 | 5.58 | 5.42 | 0.18 | 0.32 | 0.02 | 1.684 | 1.631 | 206.69 | 31.7 |
| 12.6 | -0.24 | -0.52 | -0.10 | 0.04 | -0.36 | 0.13 | 5.30 | 5.26 | 5.26 | 0.42 | 0.22 | -0.09 | 1.580 | 1.667 | 212.94 | 33.0 |
| 12.7 | -0.52 | -0.88 | -0.37 | -0.03 | -0.33 | 0.08 | 4.91 | 5.15 | 4.77 | 0.13 | 0.01 | -0.17 | 1.482 | 1.669 | 214.85 | 33.7 |
| 12.8 | -0.63 | -0.75 | -0.41 | -0.13 | -0.29 | 0.41 | 4.73 | 4.40 | 4.81 | 0.15 | 0.01 | 0.02 | 1.429 | 1.625 | 210.80 | 33.2 |
| 12.9 | -0.66 | -0.68 | -0.39 | -0.03 | -0.10 | 0.24 | 4.84 | 4.69 | 4.80 | 0.12 | -0.12 | -0.11 | 1.455 | 1.641 | 214.61 | 33.3 |
| 13.0 | -0.68 | -0.52 | -0.49 | 0.01 | -0.02 | 0.35 | 4.53 | 4.20 | 4.60 | 0.07 | -0.06 | 0.09 | 1.399 | 1.588 | 209.22 | 32.5 |
| 13.1 | -0.86 | -0.64 | -0.83 | 0.03 | -0.14 | 0.31 | 4.16 | 4.16 | 4.26 | 0.03 | 0.13 | 0.08 | 1.321 | 1.588 | 210.86 | 33.2 |
| 13.2 | -0.95 | -0.83 | -0.84 | -0.10 | -0.15 | 0.29 | 4.18 | 4.08 | 4.12 | 0.07 | -0.09 | 0.17 | 1.293 | 1.595 | 213.43 | 33.8 |
| 13.5 | -0.92 | -0.72 | -0.72 | 0.03 | -0.15 | 0.18 | 3.37 | 3.72 | 3.74 | -0.02 | 0.06 | 0.17 | 1.207 | 1.497 | 204.85 | 32.2 |
| 14.0 | -0.92 | -0.97 | -0.86 | 0.05 | -0.09 | 0.13 | 2.92 | 3.19 | 2.94 | 0.18 | 0.07 | 0.15 | 1.057 | 1.427 | 202.50 | 32.6 |
| 14.5 | -0.68 | -0.99 | -0.70 | 0.01 | -0.14 | 0.00 | 2.53 | 2.62 | 2.56 | 0.08 | -0.04 | 0.03 | 0.974 | 1.319 | 193.86 | 30.9 |
| 15.0 | -0.57 | -0.63 | -0.70 | 0.16 | 0.00 | 0.03 | 2.35 | 2.37 | 2.58 | 0.01 | 0.00 | 0.07 | 0.970 | 1.255 | 190.81 | 28.9 |
| 15.5 | -0.54 | -0.75 | -0.59 | 0.01 | -0.13 | 0.06 | 2.11 | 2.05 | 2.22 | 0.14 | 0.00 | 0.00 | 0.892 | 1.192 | 187.34 | 28.7 |
| 16.0 | -0.55 | -0.77 | -0.74 | -0.07 | -0.15 | 0.10 | 2.01 | 1.95 | 1.93 | -0.02 | -0.08 | 0.05 | 0.835 | 1.177 | 190.85 | 29.9 |
| 16.5 | -0.80 | -0.87 | -0.87 | 0.00 | 0.03 | -0.02 | 1.85 | 1.64 | 1.69 | -0.02 | -0.19 | 0.14 | 0.733 | 1.177 | 196.92 | 33.4 |
| 17.0 | -0.77 | -0.68 | -0.72 | 0.04 | 0.08 | -0.07 | 1.43 | 1.27 | 1.41 | -0.02 | -0.11 | 0.09 | 0.643 | 1.066 | 183.63 | 32.9 |
| 17.5 | -0.65 | -0.59 | -0.60 | -0.01 | 0.03 | -0.05 | 1.21 | 1.16 | 1.16 | -0.02 | -0.05 | 0.05 | 0.599 | 0.984 | 174.61 | 32.1 |
| 18.0 | -0.58 | -0.49 | -0.51 | 0.00 | 0.05 | -0.04 | 1.11 | 1.06 | 1.05 | 0.02 | -0.03 | -0.01 | 0.577 | 0.929 | 169.55 | 31.1 |
| 18.5 | -0.47 | -0.37 | -0.41 | -0.03 | 0.04 | -0.02 | 0.85 | 0.93 | 0.90 | -0.01 | 0.00 | 0.00 | 0.534 | 0.837 | 157.03 | 30.1 |
| 19.0 | -0.34 | -0.33 | -0.28 | 0.00 | 0.01 | -0.01 | 0.76 | 0.82 | 0.84 | 0.01 | 0.01 | -0.02 | 0.525 | 0.768 | 147.96 | 28.1 |
| 19.5 | -0.27 | -0.27 | -0.27 | -0.01 | 0.01 | 0.00 | 0.79 | 0.77 | 0.80 | 0.00 | -0.01 | 0.01 | 0.528 | 0.742 | 146.69 | 26.8 |
| 20.0 | -0.21 | -0.22 | -0.19 | 0.01 | 0.02 | 0.00 | 0.70 | 0.69 | 0.71 | -0.01 | 0.02 | 0.01 | 0.511 | 0.684 | 138.63 | 25.7 |
| 20.5 | -0.16 | -0.17 | -0.16 | 0.00 | 0.01 | 0.01 | 0.62 | 0.66 | 0.66 | 0.00 | 0.00 | -0.01 | 0.503 | 0.644 | 133.72 | 24.8 |
| 21.0 | -0.11 | -0.09 | -0.09 | -0.01 | -0.01 | 0.03 | 0.60 | 0.59 | 0.60 | 0.03 | 0.02 | 0.00 | 0.504 | 0.591 | 125.79 | 22.8 |
| 21.5 | -0.06 | -0.05 | -0.06 | 0.01 | -0.03 | 0.03 | 0.53 | 0.61 | 0.59 | 0.03 | 0.01 | 0.02 | 0.514 | 0.563 | 122.65 | 21.3 |
| 22.0 | -0.01 | -0.03 | -0.04 | 0.00 | -0.04 | 0.01 | 0.53 | 0.56 | 0.54 | 0.01 | 0.00 | 0.00 | 0.509 | 0.532 | 118.66 | 20.5 |
| 22.5 | -0.03 | -0.08 | -0.05 | -0.01 | -0.01 | 0.00 | 0.46 | 0.48 | 0.48 | 0.00 | -0.02 | 0.01 | 0.461 | 0.515 | 117.53 | 23.2 |
| 23.0 | -0.02 | -0.03 | -0.02 | -0.01 | 0.00 | -0.01 | 0.43 | 0.43 | 0.41 | 0.01 | -0.02 | 0.01 | 0.450 | 0.473 | 110.32 | 22.6 |
| 23.5 | 0.01 | 0.00 | 0.01 | -0.01 | 0.01 | -0.01 | 0.36 | 0.35 | 0.35 | 0.02 | -0.02 | 0.01 | 0.426 | 0.416 | 99.10 | 22.8 |
| 24.0 | 0.06 | 0.04 | 0.04 | 0.00 | 0.00 | -0.02 | 0.31 | 0.30 | 0.29 | -0.01 | 0.00 | 0.00 | 0.417 | 0.357 | 86.85 | 21.9 |

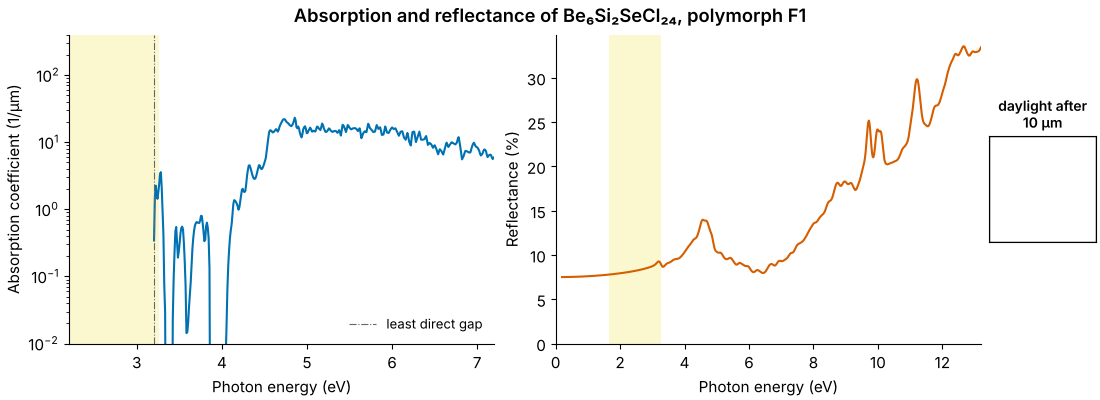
The absorption coefficient of the mean permittivity (left), and the reflectance face on as a mean over polarisations, smoothed by 0.05 eV (middle), moved up by 0.96 eV to HSE06's gap. Yellow marks the visible range. The square is the colour of daylight after 10 µm of the crystal, with no loss to reflection.

Daylight that has passed 10 µm of the crystal has the CIELAB coordinates L* 100, a* 0, b* 0, which is colourless. With no shift it has L* 87, a* 19, b* 42, which is orange. Daylight and the eye are the CIE's standards, D65 and the observer of 1931. Excitons, which are left out, absorb below the gap, and so could colour it.

These are the most prominent peaks of the mean ε₂ between bands below 13 eV, after smoothing by 0.1 eV. The shares are those of the transitions within 0.25 eV of each, by the shells on which they start and end.

| Energy (eV) | ε₂ | Largest shares |
| --- | --- | --- |
| 4.74 | 1.48 | Cl p → Se p 52% and Cl p → Cl p 36% |
| 10.06 | 4.53 | Cl p → Be p 23%, Cl p → Cl p 22% and Cl p → Si p 14% |
| 11.18 | 6.23 | Cl p → Be p 27%, Cl p → Cl p 24% and Cl p → Be s 12% |
| 12.20 | 6.03 | Cl p → Be p 31%, Cl p → Cl p 27% and Cl p → Be s 10% |

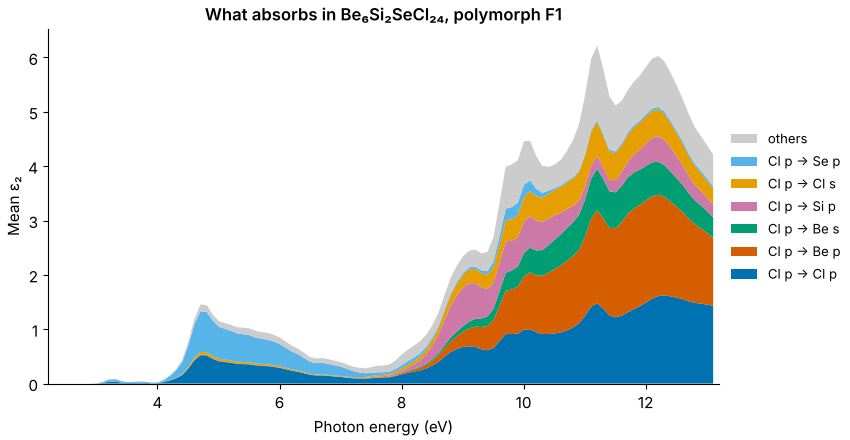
The mean ε₂, moved up by 0.96 eV to HSE06's gap, smoothed by 0.1 eV and split by the shells on which its transitions start and end. The shares are those at the coarser mesh's points, by the states' weights in the atoms' spheres.

#### Energy loss and films

A fast electron loses energy in proportion to −Im(1/ε), which peaks at a plasmon, where ε₁ passes through zero. A peak at which ε₁ stays far from zero comes from transitions between bands, and the main plasmon can lie above the range shown. Local fields, which are left out, move such peaks, and transitions above 30 eV count here only by their static part. The curve is highest near the end of its range, and isn't reliable there, since local fields can damp such a rise strongly and the calculated bands are running out.

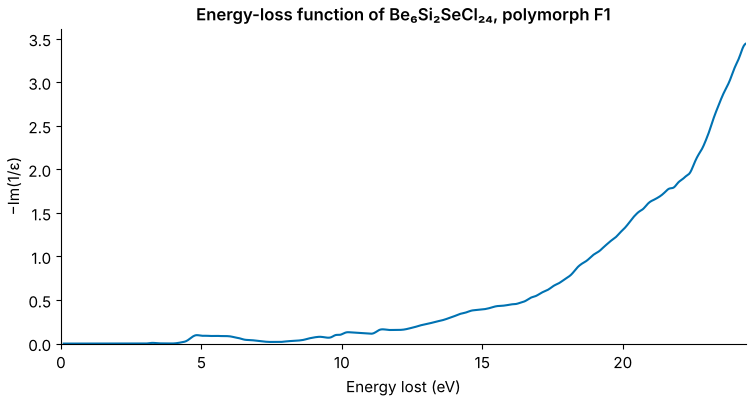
The loss function of the mean permittivity, as fast electrons would see it at small angles, moved up by 0.96 eV to HSE06's gap, smoothed by 0.1 eV.

A free-standing film of thickness d passes the share |(1 − r²) e^(iδ) / (1 − r² e^(2iδ))|² of the light, with r = (√ε − 1)/(√ε + 1) and δ = 2π √ε d/λ. The table gives it in %, for the mean permittivity.

| Wavelength (nm) | 50 nm | 200 nm | 1000 nm |
| --- | --- | --- | --- |
| 193 | 59.4 | 13.4 | 0.0 |
| 248 | 44.7 | 6.1 | 0.0 |
| 355 | 68.8 | 90.7 | 57.0 |
| 405 | 70.6 | 89.4 | 94.9 |
| 486 | 75.0 | 71.8 | 72.5 |
| 589 | 79.9 | 87.2 | 98.2 |
| 656 | 82.6 | 97.4 | 73.9 |
| 1064 | 91.9 | 78.6 | 79.9 |
| 1550 | 95.9 | 74.2 | 83.4 |
| 2500 | 98.3 | 82.6 | 75.7 |

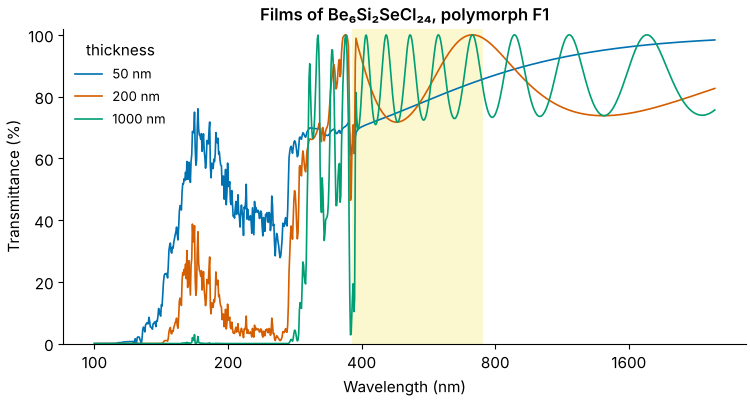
The transmittance of free-standing films of fine grains, with their interference fringes, moved up by 0.96 eV to HSE06's gap. Yellow marks the visible range.

#### Refractive index

Under the gap the principal indices are the roots of the tensor's eigenvalues, and the birefringence is the greatest less the least. The lattice's part, which lowers the index in the infrared, is left out.

| Wavelength (nm) | Least | Middle | Greatest | Mean | Birefringence |
| --- | --- | --- | --- | --- | --- |
| 405 | 1.812 | 1.836 | 1.889 | 1.846 | 0.078 |
| 486 | 1.776 | 1.808 | 1.838 | 1.807 | 0.062 |
| 589 | 1.759 | 1.790 | 1.815 | 1.788 | 0.056 |
| 656 | 1.752 | 1.784 | 1.806 | 1.781 | 0.054 |
| 1064 | 1.737 | 1.768 | 1.786 | 1.764 | 0.049 |
| 1550 | 1.733 | 1.763 | 1.780 | 1.759 | 0.047 |
| 2500 | 1.730 | 1.761 | 1.777 | 1.756 | 0.047 |
| 5000 | 1.729 | 1.759 | 1.776 | 1.755 | 0.046 |

The Abbe number is (n₅₈₉ − 1)/(n₄₈₆ − n₆₅₆) = 0.7879/0.02650 = 30. Infrared phonons and excitons, which are missing, would both lower it.

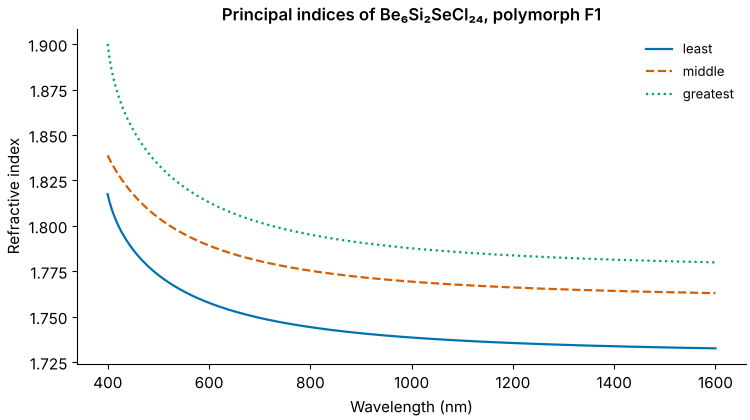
The three principal refractive indices where the crystal doesn't absorb by direct transitions, moved up by 0.96 eV to HSE06's gap. The lattice's part is left out.

Up to 2.40 eV the mean permittivity fits Sellmeier's form n² = 2.2377 + 0.8404 λ²/(λ² − 0.04308), with λ in µm, and misses by 8.7e-05 as a root mean square. From it come the group index, n − λ dn/dλ, and the dispersion of the group velocity, λ³/(2πc²) d²n/dλ². The lattice's part, which turns the dispersion negative in the infrared, is left out.

| Wavelength (nm) | Index | Group index | Dispersion (fs²/mm) |
| --- | --- | --- | --- |
| 589 | 1.788 | 1.864 | 280 |
| 656 | 1.781 | 1.839 | 231 |
| 1064 | 1.764 | 1.784 | 116 |
| 1550 | 1.759 | 1.768 | 75 |
| 2500 | 1.756 | 1.759 | 45 |

#### Excitons

The gap is indirect, so this is the exciton between the two band edges, and not the one that light makes directly. The band structure's run gave the edges' curvatures along x, y and z, as inverse masses in units of the free electron's: 0.357, 0.000, 0.042 for holes and 0.105, 0.094, 0.010 for electrons. Their means are 0.133 and 0.070, so the reduced mass is μ = 1/(0.133 + 0.070) = 4.934. With the electronic permittivity ε = 3.08, the hydrogen model binds an exciton by 13.606 eV × μ/ε² = 7086 meV, at a radius of 0.529 Å × ε/μ = 0.3 Å. That radius is under 8 Å, the least at which the model is trusted here, so the number only says that the exciton is tightly bound.

#### As a solar absorber

A film of thickness d with a mirror behind it absorbs the share 1 − exp(−2αd) of each energy in the standard spectrum AM1.5G (ASTM G173, 1000 W/m²), which gives its short-circuit current J. Its dark current is taken as the emission of a perfect absorber with its gap of 3.1554 eV, without spin–orbit coupling, at 300 K: J₀ = 2πq (kT)³ (x² + 2x + 2) exp(−x)/(h³c²) = 4.06e-47 mA/cm², with q the electron's charge and x the gap over kT. So a weak edge lowers the current, and isn't allowed to raise the open-circuit voltage, V = kT ln(J/J₀ + 1)/q. The efficiency is the greatest power on the diode's curve, J × V × the fill factor, over the sunlight's. All the sunlight above the gap would give 1.2 mA/cm² and 3.1%, which is Shockley and Queisser's limit. Defects, reflection and transport are left out.

| Thickness (nm) | J (mA/cm²) | Share of the light above the gap (%) | V (V) | Fill factor | Efficiency (%) |
| --- | --- | --- | --- | --- | --- |
| 50 | 0.06 | 5 | 2.691 | 0.946 | 0.2 |
| 100 | 0.12 | 10 | 2.706 | 0.946 | 0.3 |
| 200 | 0.20 | 17 | 2.720 | 0.947 | 0.5 |
| 500 | 0.36 | 30 | 2.735 | 0.947 | 0.9 |
| 1000 | 0.49 | 41 | 2.743 | 0.947 | 1.3 |
| 2000 | 0.60 | 51 | 2.748 | 0.947 | 1.6 |
| 5000 | 0.71 | 60 | 2.753 | 0.947 | 1.8 |

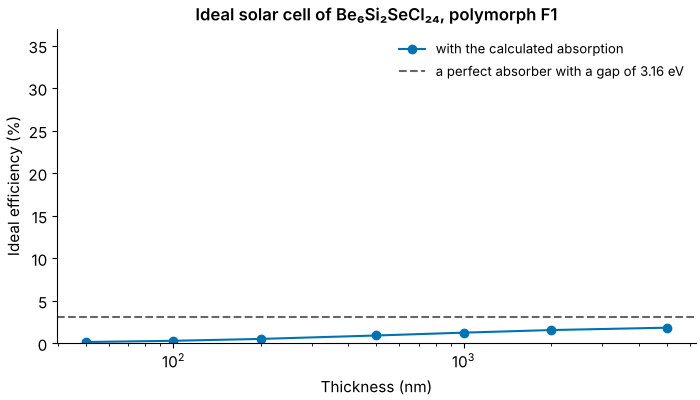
An ideal solar cell's efficiency against the film's thickness, with two passes of the light and a perfect absorber's dark current.

#### Error bars

Each value was found again from the coarser mesh's spectrum, and with the gap raised by its own error bar. Its error bar is the root of the sum of the two changes' squares. That covers the sampling of the Brillouin zone alone. The last column has each value with r²SCAN+rVV10's own gap, and so shows how much it hangs on the functional. Neither covers excitons, local fields or the lattice's motion.

|  | Finer mesh | Coarser mesh | Gap raised by its error bar | ± | With no shift |
| --- | --- | --- | --- | --- | --- |
| Mean electronic permittivity after the shift | 3.078 | 3.064 | 3.078 | 0.015 | 3.299 |
| Least principal permittivity | 2.989 | 2.983 | 2.989 | 0.006 | 3.191 |
| Greatest principal permittivity | 3.151 | 3.136 | 3.151 | 0.015 | 3.393 |
| Mean index at 589 nm | 1.7879 | 1.7835 | 1.7878 | 0.0044 | 1.8804 |
| Birefringence at 589 nm without local fields | 0.0558 | 0.0530 | 0.0557 | 0.0027 | 0.0804 |
| Abbe number | 29.7 | 29.9 | 29.8 | 0.1 | – |
| Energy at which absorption first reaches 1 per µm (eV) | 3.208 | 3.210 | 3.208 | 0.001 | 2.251 |
| Absorption 0.5 eV above the least direct gap (1/µm) | 0.65 | 0.52 | 0.65 | 0.12 | 0.47 |
| Absorption 1 eV above the least direct gap (1/µm) | 1.00 | 1.28 | 1.00 | 0.28 | 0.75 |
| Ideal solar efficiency of a 500 nm film (%) | 0.93 | 0.87 | 0.92 | 0.06 | 5.44 |
| Ideal solar efficiency of a 2 µm film (%) | 1.57 | 1.48 | 1.55 | 0.09 | 9.13 |
| Solar limit of a perfect absorber with the same gap (%) | 3.10 | 3.10 | 3.09 | 0.01 | 18.60 |
| Reflectance at 589 nm (%) | 7.99 | 7.92 | 7.99 | 0.06 | 9.34 |

The error bar of HSE06's gaps is the 0.0017 eV between its two meshes, and covers the mesh alone.

#### Limits

The shift rests on HSE06. Another hybrid can give another gap, which the error bars don't cover.

The exciton's radius is too small for the hydrogen model, so its binding is only a rough size.

Local fields differ between the axes, so they can change the birefringence by far more than its error bar here. A self-consistent response to a field includes them, and this spectrum doesn't.



Further known sources of error: the limited number of empty bands.

## Carrier masses of Be6Si2SeCl24 (F1)

The bands are VASP's, in r²SCAN, with a Hubbard U where the polymorph has one.

The values are those of state F1-1, which stands for the polymorph.

### The bands

The cell, in Å, is the one relaxed in r²SCAN+rVV10, with 33 atoms. Tensors below are in its Cartesian frame, directions in square brackets are the nearest short multiples of its vectors, within 8°, and k-points are fractions of its reciprocal vectors.

```
    6.0177    -0.0079    -0.0009
    2.1883    11.5037    -0.0053
    2.7132     3.0184    11.2497
```

The density was found in r²SCAN without spin–orbit coupling, in VASP, with plane waves to 500 eV on a 5×3×3 mesh. rVV10, which serves the forces, is left out.

VASP printed these iterations, with the energy, its change and the residuals:

```
       N       E                     dE             d eps       ncg     rms          rms(c)
DAV:   1    -0.248042518089E+03   -0.24804E+03   -0.54560E+00  6468   0.864E+00    0.475E+00
DAV:   2    -0.248017115561E+03    0.25403E-01   -0.25523E-01  6868   0.144E+00    0.307E+00
DAV:   3    -0.248008651646E+03    0.84639E-02   -0.72092E-02  6716   0.933E-01    0.608E-01
DAV:   4    -0.248010443596E+03   -0.17920E-02   -0.25586E-02  7204   0.452E-01    0.276E-01
DAV:   5    -0.248009850775E+03    0.59282E-03   -0.18173E-03  7020   0.130E-01    0.177E-01
DAV:   6    -0.248009601694E+03    0.24908E-03   -0.85747E-04  6996   0.803E-02    0.598E-02
DAV:   7    -0.248009540821E+03    0.60872E-04   -0.21686E-04  6580   0.478E-02    0.399E-02
DAV:   8    -0.248009503749E+03    0.37073E-04   -0.56748E-05  4876   0.433E-02    0.209E-02
DAV:   9    -0.248009494775E+03    0.89734E-05   -0.12801E-04  5524   0.447E-02    0.117E-02
DAV:  10    -0.248009497666E+03   -0.28905E-05   -0.54024E-05  3724   0.229E-02
   1 F= -.24800950E+03 E0= -.24800950E+03  d E =-.585272E-16
```

Transport needs the bands' slopes within a few kT of each edge, which a uniform mesh smooths over where a valley is narrow. So the levels were found on an 8×4×4 mesh. No band bends sharply enough near an edge to need a finer spacing there. The mesh has 68 distinct k-points. 8 valence and 3 conduction bands come within 1.2 eV of the edges, and BoltzTraP2 fitted each by a Fourier series that reaches 86 Å in real space. The density, the levels and the fit took 4771 s on 16 CPUs (Intel Xeon).

These are the levels in eV that VASP returned at those k-points, beginning with the nearest to either edge. V1 is the highest valence level and C1 the lowest conduction level.

| k | V3 | V2 | V1 | C1 | C2 | C3 |
| --- | --- | --- | --- | --- | --- | --- |
| (0.5, 0.5, 0) | −0.2159 | 0.6074 | 0.6814 | 2.9224 | 3.1637 | 3.4877 |
| (0, 0, 0) | −0.1777 | 0.6839 | 0.7286 | 3.0178 | 3.2673 | 3.3638 |
| (0, 0.25, 0) | −0.1888 | 0.6824 | 0.7286 | 3.0095 | 3.2634 | 3.3635 |
| (0, 0.5, 0) | −0.1985 | 0.6809 | 0.7286 | 3.0010 | 3.2598 | 3.3633 |
| (0.5, 0.5, 0.25) | −0.2010 | 0.6091 | 0.6817 | 2.9233 | 3.1641 | 3.4874 |
| (0.5, 0.5, 0.5) | −0.1878 | 0.6107 | 0.6821 | 2.9242 | 3.1644 | 3.4871 |
| (0, 0.25, −0.25) | −0.1918 | 0.6699 | 0.7263 | 3.0085 | 3.2638 | 3.3629 |
| (0, 0, 0.25) | −0.1858 | 0.6715 | 0.7262 | 3.0166 | 3.2674 | 3.3632 |
| (0, 0.25, 0.25) | −0.1903 | 0.6710 | 0.7258 | 3.0098 | 3.2646 | 3.3631 |
| (0, 0.5, 0.25) | −0.1961 | 0.6693 | 0.7258 | 3.0015 | 3.2612 | 3.3628 |
| (0, 0, 0.5) | −0.1871 | 0.6592 | 0.7240 | 3.0154 | 3.2676 | 3.3627 |
| (0, 0.25, 0.5) | −0.1900 | 0.6582 | 0.7237 | 3.0088 | 3.2650 | 3.3625 |
| (0, 0.5, 0.5) | −0.1938 | 0.6571 | 0.7234 | 3.0020 | 3.2626 | 3.3624 |
| (0.5, 0.25, 0) | −0.2104 | 0.6085 | 0.6816 | 2.9280 | 3.1658 | 3.4878 |
| (0.5, 0.25, 0.25) | −0.1957 | 0.6104 | 0.6817 | 2.9289 | 3.1663 | 3.4876 |
| (0.5, 0.25, −0.25) | −0.2022 | 0.6099 | 0.6826 | 2.9289 | 3.1663 | 3.4873 |
| (0.375, 0.5, 0) | −0.2038 | 0.6220 | 0.6828 | 2.9293 | 3.1782 | 3.4750 |
| (0.5, 0.25, 0.5) | −0.1903 | 0.6118 | 0.6827 | 2.9298 | 3.1669 | 3.4870 |
| (0.375, 0.5, 0.25) | −0.1897 | 0.6212 | 0.6840 | 2.9300 | 3.1804 | 3.4748 |
| (0.375, 0.5, −0.25) | −0.2057 | 0.6243 | 0.6796 | 2.9302 | 3.1770 | 3.4754 |
| (0.375, 0.5, 0.5) | −0.1906 | 0.6235 | 0.6809 | 2.9309 | 3.1792 | 3.4752 |
| (0.5, 0, 0) | −0.2057 | 0.6097 | 0.6817 | 2.9335 | 3.1681 | 3.4880 |
| (0.5, 0, 0.25) | −0.1970 | 0.6112 | 0.6826 | 2.9344 | 3.1687 | 3.4875 |
| (0.375, −0.25, 0) | −0.2013 | 0.6230 | 0.6832 | 2.9351 | 3.1802 | 3.4750 |
| (0.375, 0.25, 0) | −0.2054 | 0.6232 | 0.6824 | 2.9354 | 3.1800 | 3.4753 |
| (0.5, 0, 0.5) | −0.1925 | 0.6128 | 0.6832 | 2.9354 | 3.1694 | 3.4871 |
| (0.375, −0.25, 0.25) | −0.1910 | 0.6219 | 0.6852 | 2.9357 | 3.1825 | 3.4747 |
| (0.375, 0.25, −0.25) | −0.2148 | 0.6249 | 0.6802 | 2.9360 | 3.1787 | 3.4754 |
| (0.375, −0.25, −0.25) | −0.2006 | 0.6253 | 0.6788 | 2.9360 | 3.1789 | 3.4754 |
| (0.375, 0.25, 0.25) | −0.1916 | 0.6226 | 0.6846 | 2.9362 | 3.1825 | 3.4752 |
| (0.375, −0.25, 0.5) | −0.1923 | 0.6242 | 0.6808 | 2.9366 | 3.1812 | 3.4750 |
| (0.375, 0.25, 0.5) | −0.1981 | 0.6243 | 0.6823 | 2.9368 | 3.1811 | 3.4753 |
| (0.375, 0, 0) | −0.2026 | 0.6242 | 0.6827 | 2.9411 | 3.1821 | 3.4754 |
| (0.375, 0, 0.25) | −0.1938 | 0.6233 | 0.6858 | 2.9418 | 3.1846 | 3.4751 |
| (0.375, 0, −0.25) | −0.2083 | 0.6258 | 0.6794 | 2.9418 | 3.1806 | 3.4755 |
| (0.125, −0.25, 0) | −0.1990 | 0.6815 | 0.7086 | 2.9916 | 3.2486 | 3.3894 |
| (0.375, 0, 0.5) | −0.1996 | 0.6249 | 0.6823 | 2.9425 | 3.1831 | 3.4752 |
| (0.125, 0, 0) | −0.1868 | 0.6828 | 0.7084 | 2.9986 | 3.2520 | 3.3897 |
| (0.125, 0.5, 0) | −0.1937 | 0.6810 | 0.7082 | 2.9829 | 3.2459 | 3.3893 |
| (0.125, 0.25, 0) | −0.1826 | 0.6822 | 0.7080 | 2.9901 | 3.2491 | 3.3896 |
| (0.125, 0, −0.25) | −0.1952 | 0.6692 | 0.7077 | 2.9979 | 3.2502 | 3.3890 |
| (0.125, 0.25, −0.25) | −0.1918 | 0.6699 | 0.7077 | 2.9894 | 3.2475 | 3.3889 |
| (0.125, 0, 0.25) | −0.1946 | 0.6744 | 0.7072 | 2.9975 | 3.2542 | 3.3904 |
| (0.125, 0.5, −0.25) | −0.1983 | 0.6692 | 0.7072 | 2.9835 | 3.2453 | 3.3887 |
| (0.125, −0.25, −0.25) | −0.2052 | 0.6686 | 0.7071 | 2.9922 | 3.2478 | 3.3888 |
| (0.125, −0.25, 0.25) | −0.2053 | 0.6720 | 0.7070 | 2.9908 | 3.2510 | 3.3898 |
| (0.125, 0, 0.5) | −0.1997 | 0.6614 | 0.7061 | 2.9968 | 3.2525 | 3.3897 |
| (0.125, 0.25, 0.25) | −0.1827 | 0.6752 | 0.7058 | 2.9900 | 3.2521 | 3.3904 |
| (0.125, 0.5, 0.25) | −0.1943 | 0.6728 | 0.7056 | 2.9832 | 3.2490 | 3.3898 |
| (0.125, 0.25, 0.5) | −0.1915 | 0.6628 | 0.7055 | 2.9894 | 3.2506 | 3.3897 |
| (0.125, −0.25, 0.5) | −0.2052 | 0.6595 | 0.7052 | 2.9914 | 3.2501 | 3.3893 |
| (0.125, 0.5, 0.5) | −0.1969 | 0.6608 | 0.7046 | 2.9838 | 3.2484 | 3.3893 |
| (0.25, 0.5, 0) | −0.1911 | 0.6592 | 0.6856 | 2.9509 | 3.2125 | 3.4382 |
| (0.25, 0.5, 0.25) | −0.1864 | 0.6549 | 0.6852 | 2.9513 | 3.2158 | 3.4389 |
| (0.25, 0.5, −0.25) | −0.2013 | 0.6587 | 0.6791 | 2.9516 | 3.2109 | 3.4385 |
| (0.25, 0.5, 0.5) | −0.1939 | 0.6542 | 0.6789 | 2.9521 | 3.2142 | 3.4392 |
| (0.25, 0.25, −0.25) | −0.2044 | 0.6585 | 0.6805 | 2.9573 | 3.2122 | 3.4388 |
| (0.25, 0.25, 0) | −0.1911 | 0.6602 | 0.6852 | 2.9574 | 3.2144 | 3.4386 |
| (0.25, 0.25, 0.25) | −0.1880 | 0.6560 | 0.6867 | 2.9577 | 3.2179 | 3.4394 |
| (0.25, 0.25, 0.5) | −0.2015 | 0.6540 | 0.6821 | 2.9577 | 3.2157 | 3.4395 |
| (0.25, −0.25, 0.25) | −0.1967 | 0.6541 | 0.6870 | 2.9581 | 3.2174 | 3.4388 |
| (0.25, −0.25, 0) | −0.1981 | 0.6594 | 0.6862 | 2.9582 | 3.2144 | 3.4382 |
| (0.25, −0.25, 0.5) | −0.2043 | 0.6528 | 0.6793 | 2.9589 | 3.2155 | 3.4391 |
| (0.25, −0.25, −0.25) | −0.2083 | 0.6585 | 0.6779 | 2.9590 | 3.2126 | 3.4386 |
| (0.25, 0, 0.25) | −0.1991 | 0.6552 | 0.6885 | 2.9643 | 3.2196 | 3.4393 |
| (0.25, 0, 0.5) | −0.2113 | 0.6526 | 0.6825 | 2.9644 | 3.2172 | 3.4394 |
| (0.25, 0, 0) | −0.1972 | 0.6606 | 0.6856 | 2.9646 | 3.2165 | 3.4387 |
| (0.25, 0, −0.25) | −0.2079 | 0.6581 | 0.6795 | 2.9646 | 3.2141 | 3.4389 |

BoltzTraP2 returned 0.7286 eV for the valence band's top and 2.9224 eV for the conduction band's bottom. Their difference is a gap of 2.194 eV, against 2.197 eV in the run that relaxed the cell, which had rVV10 and other settings. A semilocal gap is too narrow, and a hybrid functional widens it by mixing in exact exchange. In separate runs in our DFT code, the dielectric-dependent hybrid of r²SCAN made this state's gap 2.846 eV wider than r²SCAN did, so for transport the two sides were moved that much further apart. That matters only for carriers that heat excites across it, and leaves the masses as they are.

A series can swing between its points, so 40 further k-points beside the edges were calculated and kept out of the fit:

| k | V1 calculated | V1 fitted | C1 calculated | C1 fitted |
| --- | --- | --- | --- | --- |
| (−0.005, 0.007, −0.018) | 0.7285 | 0.7285 | 3.0177 | 3.0177 |
| (0.014, −0.039, −0.013) | 0.7283 | 0.7282 | 3.0173 | 3.0173 |
| (−0.035, −0.024, 0.048) | 0.7268 | 0.7264 | 3.0158 | 3.0158 |
| (0.028, −0.102, 0.088) | 0.7271 | 0.7268 | 3.0148 | 3.0147 |
| (−0.005, 0.007, 0.232) | 0.7265 | 0.7264 | 3.0167 | 3.0167 |
| (0.014, −0.039, 0.237) | 0.7261 | 0.7260 | 3.0160 | 3.0160 |
| (−0.035, −0.024, 0.298) | 0.7241 | 0.7242 | 3.0144 | 3.0143 |
| (0.028, −0.102, 0.338) | 0.7239 | 0.7238 | 3.0132 | 3.0132 |
| (−0.005, 0.257, −0.018) | 0.7285 | 0.7286 | 3.0090 | 3.0090 |
| (0.014, 0.211, −0.013) | 0.7283 | 0.7282 | 3.0111 | 3.0111 |
| (−0.035, 0.226, 0.048) | 0.7267 | 0.7264 | 3.0095 | 3.0095 |
| (0.028, 0.148, 0.088) | 0.7267 | 0.7264 | 3.0133 | 3.0132 |
| (−0.005, 0.257, −0.268) | 0.7259 | 0.7260 | 3.0082 | 3.0081 |
| (0.014, 0.211, −0.263) | 0.7259 | 0.7260 | 3.0100 | 3.0099 |
| (−0.035, 0.226, −0.202) | 0.7251 | 0.7248 | 3.0084 | 3.0083 |
| (0.028, 0.148, −0.162) | 0.7266 | 0.7263 | 3.0124 | 3.0123 |
| (−0.005, −0.493, −0.018) | 0.7285 | 0.7285 | 3.0010 | 3.0010 |
| (0.014, 0.461, −0.013) | 0.7283 | 0.7282 | 3.0010 | 3.0010 |
| (−0.035, 0.476, 0.048) | 0.7267 | 0.7264 | 2.9996 | 2.9995 |
| (0.028, 0.398, 0.088) | 0.7267 | 0.7264 | 3.0017 | 3.0017 |
| (0.495, 0.257, −0.018) | 0.6816 | 0.6816 | 2.9278 | 2.9278 |
| (−0.486, 0.211, −0.013) | 0.6817 | 0.6818 | 2.9294 | 2.9294 |
| (0.465, 0.226, 0.048) | 0.6816 | 0.6819 | 2.9296 | 2.9295 |
| (−0.472, 0.148, 0.088) | 0.6813 | 0.6816 | 2.9318 | 2.9317 |
| (0.495, 0.257, 0.232) | 0.6818 | 0.6817 | 2.9286 | 2.9286 |
| (−0.486, 0.211, 0.237) | 0.6814 | 0.6815 | 2.9303 | 2.9302 |
| (0.465, 0.226, 0.298) | 0.6829 | 0.6829 | 2.9307 | 2.9307 |
| (−0.472, 0.148, 0.338) | 0.6818 | 0.6820 | 2.9330 | 2.9330 |
| (0.495, −0.493, −0.018) | 0.6814 | 0.6814 | 2.9225 | 2.9224 |
| (−0.486, 0.461, −0.013) | 0.6815 | 0.6815 | 2.9227 | 2.9227 |
| (0.465, 0.476, 0.048) | 0.6817 | 0.6819 | 2.9231 | 2.9231 |
| (−0.472, 0.398, 0.088) | 0.6812 | 0.6814 | 2.9240 | 2.9240 |
| (0.495, −0.493, 0.232) | 0.6818 | 0.6818 | 2.9232 | 2.9232 |
| (−0.486, 0.461, 0.237) | 0.6813 | 0.6814 | 2.9235 | 2.9235 |
| (0.465, 0.476, 0.298) | 0.6824 | 0.6825 | 2.9242 | 2.9242 |
| (−0.472, 0.398, 0.338) | 0.6813 | 0.6814 | 2.9252 | 2.9252 |
| (0.495, −0.493, 0.482) | 0.6821 | 0.6821 | 2.9242 | 2.9242 |
| (−0.486, 0.461, 0.487) | 0.6821 | 0.6821 | 2.9244 | 2.9244 |
| (0.465, 0.476, −0.452) | 0.6819 | 0.6820 | 2.9248 | 2.9248 |
| (−0.472, 0.398, −0.412) | 0.6824 | 0.6825 | 2.9255 | 2.9255 |

Over all the bands, weighted by how near each level is to its edge, the root mean square miss is 0.1 meV. The series doesn't overshoot the calculated edges.

### Valleys and band edges

A valley is a minimum of a band's distance from the gap. Minima with a barrier of under 15 meV between them count as one valley, which is placed at a point of symmetry if it holds one, and its depth is that of its lowest point. These lie within 0.3 eV of their edge. Copies are those that symmetry makes, less any that are joined in that way, and more copies or bands hold more carriers at the same energy.

| Carriers | k | Depth (eV) | Copies | Bands |
| --- | --- | --- | --- | --- |
| holes | (0, 0.5, 0) | 0.000 | 1 | 1 |
| holes | (0, 0, 0) | 0.044 | 1 | 1 |
| electrons | (0.5, 0.5, 0) | 0.000 | 1 | 1 |
| electrons | (0.5, 0.5, 0) | 0.241 | 1 | 1 |

The highest valence band is 0.05 eV wide among the calculated points, and the lowest conduction band 0.10 eV.

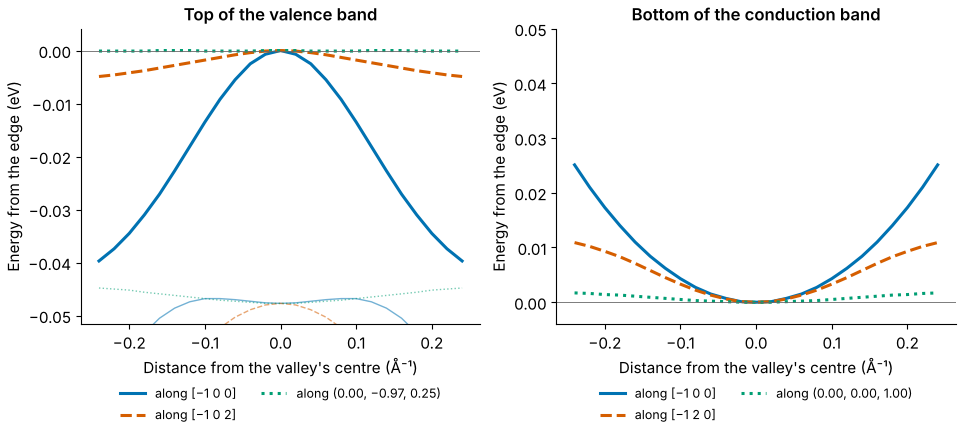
The interpolated bands of Be6Si2SeCl24 (F1) near each edge, in r²SCAN, along the three principal axes of that side's conductivity. Thick lines are the band at the edge, and thin ones any of the next three that come into view. The two panels have their own scales.

The band at the holes' edge, in eV from that edge, through k = (0, 0.5, 0):

| Distance (Å⁻¹) | Along [−1 0 0] | Along [−1 0 2] | Along (0.00, −0.97, 0.25) |
| --- | --- | --- | --- |
| −0.24 | −0.0397 | −0.0049 | −0.0001 |
| −0.22 | −0.0374 | −0.0046 | −0.0001 |
| −0.20 | −0.0345 | −0.0042 | −0.0001 |
| −0.18 | −0.0310 | −0.0038 | −0.0001 |
| −0.16 | −0.0271 | −0.0033 | 0.0000 |
| −0.14 | −0.0227 | −0.0028 | 0.0000 |
| −0.12 | −0.0181 | −0.0023 | 0.0000 |
| −0.10 | −0.0135 | −0.0018 | −0.0001 |
| −0.08 | −0.0092 | −0.0013 | −0.0001 |
| −0.06 | −0.0055 | −0.0008 | −0.0001 |
| −0.04 | −0.0025 | −0.0004 | −0.0001 |
| −0.02 | −0.0007 | −0.0001 | 0.0000 |
| 0.00 | 0.0000 | 0.0000 | 0.0000 |
| 0.02 | −0.0007 | −0.0001 | 0.0000 |
| 0.04 | −0.0025 | −0.0004 | −0.0001 |
| 0.06 | −0.0055 | −0.0008 | −0.0001 |
| 0.08 | −0.0092 | −0.0013 | −0.0001 |
| 0.10 | −0.0135 | −0.0018 | −0.0001 |
| 0.12 | −0.0181 | −0.0023 | 0.0000 |
| 0.14 | −0.0227 | −0.0028 | 0.0000 |
| 0.16 | −0.0271 | −0.0033 | 0.0000 |
| 0.18 | −0.0310 | −0.0038 | −0.0001 |
| 0.20 | −0.0345 | −0.0042 | −0.0001 |
| 0.22 | −0.0374 | −0.0046 | −0.0001 |
| 0.24 | −0.0397 | −0.0049 | −0.0001 |

Its rise is its mean move away from the gap at ±0.04 Å⁻¹, and a parabola has m/mₑ = 3.81 eV Å² × k² over that rise. These masses are the fitted series' at this one point, and the next section's average over all the warm carriers.

| Along | Rise (meV) | Mass (mₑ) |
| --- | --- | --- |
| [−1 0 0] | 2.50 | 2.4 |
| [−1 0 2] | 0.40 | 15 |
| (0.00, −0.97, 0.25) | 0.10 | flat |

The band at the electrons' edge, in eV from that edge, through k = (0.5, 0.5, 0):

| Distance (Å⁻¹) | Along [−1 0 0] | Along [−1 2 0] | Along (0.00, 0.00, 1.00) |
| --- | --- | --- | --- |
| −0.24 | 0.0251 | 0.0109 | 0.0017 |
| −0.22 | 0.0210 | 0.0102 | 0.0016 |
| −0.20 | 0.0173 | 0.0093 | 0.0014 |
| −0.18 | 0.0140 | 0.0083 | 0.0013 |
| −0.16 | 0.0110 | 0.0071 | 0.0011 |
| −0.14 | 0.0084 | 0.0058 | 0.0009 |
| −0.12 | 0.0062 | 0.0045 | 0.0007 |
| −0.10 | 0.0043 | 0.0033 | 0.0005 |
| −0.08 | 0.0027 | 0.0022 | 0.0003 |
| −0.06 | 0.0015 | 0.0013 | 0.0002 |
| −0.04 | 0.0007 | 0.0006 | 0.0001 |
| −0.02 | 0.0001 | 0.0001 | 0.0000 |
| 0.00 | 0.0000 | 0.0000 | 0.0000 |
| 0.02 | 0.0001 | 0.0001 | 0.0000 |
| 0.04 | 0.0007 | 0.0006 | 0.0001 |
| 0.06 | 0.0015 | 0.0013 | 0.0002 |
| 0.08 | 0.0027 | 0.0022 | 0.0003 |
| 0.10 | 0.0043 | 0.0033 | 0.0005 |
| 0.12 | 0.0062 | 0.0045 | 0.0007 |
| 0.14 | 0.0084 | 0.0058 | 0.0009 |
| 0.16 | 0.0110 | 0.0071 | 0.0011 |
| 0.18 | 0.0140 | 0.0083 | 0.0013 |
| 0.20 | 0.0173 | 0.0093 | 0.0014 |
| 0.22 | 0.0210 | 0.0102 | 0.0016 |
| 0.24 | 0.0251 | 0.0109 | 0.0017 |

Its rises and masses are found in the same way.

| Along | Rise (meV) | Mass (mₑ) |
| --- | --- | --- |
| [−1 0 0] | 0.70 | 8.7 |
| [−1 2 0] | 0.60 | 10 |
| (0.00, 0.00, 1.00) | 0.10 | flat |

### Effective masses

The mass that counts for conduction averages over every valley and band that the carriers occupy. With one time τ between collisions, σ = ne²τ/m, so the calculated σ/τ and n give the tensor 1/m without any knowledge of τ.

For holes at 300 K, BoltzTraP2 returned these densities and conductivities, with σ/τ in 10¹⁶ S/(m s):

| Fermi level into the band (eV) | Holes per cm³ | xx | xy | xz | yy | yz | zz |
| --- | --- | --- | --- | --- | --- | --- | --- |
| −0.290 | 1.35×10¹⁶ | 0.0038 | 0.0000 | 0.0000 | 0.0000 | 0.0001 | 0.0002 |
| −0.270 | 2.92×10¹⁶ | 0.0083 | 0.0000 | 0.0001 | 0.0001 | 0.0001 | 0.0005 |
| −0.250 | 6.33×10¹⁶ | 0.0181 | 0.0000 | 0.0002 | 0.0001 | 0.0003 | 0.0011 |
| −0.230 | 1.37×10¹⁷ | 0.0391 | 0.0000 | 0.0004 | 0.0002 | 0.0006 | 0.0023 |
| −0.210 | 2.97×10¹⁷ | 0.0848 | 0.0001 | 0.0008 | 0.0005 | 0.0013 | 0.0051 |
| −0.190 | 6.44×10¹⁷ | 0.1838 | 0.0002 | 0.0017 | 0.0011 | 0.0028 | 0.0110 |
| −0.170 | 1.40×10¹⁸ | 0.3982 | 0.0004 | 0.0038 | 0.0024 | 0.0060 | 0.0238 |
| −0.150 | 3.02×10¹⁸ | 0.8619 | 0.0008 | 0.0082 | 0.0053 | 0.0129 | 0.0515 |
| −0.130 | 6.54×10¹⁸ | 1.8625 | 0.0017 | 0.0177 | 0.0114 | 0.0280 | 0.1115 |
| −0.110 | 1.41×10¹⁹ | 4.0102 | 0.0037 | 0.0383 | 0.0247 | 0.0605 | 0.2411 |
| −0.090 | 3.04×10¹⁹ | 8.5679 | 0.0081 | 0.0821 | 0.0532 | 0.1302 | 0.5192 |
| −0.070 | 6.49×10¹⁹ | 18.0113 | 0.0173 | 0.1745 | 0.1137 | 0.2786 | 1.1104 |

Between those rows, the 1.0×10¹⁷ holes per cm³ of a net doping of 10¹⁷ have this σ/τ, in the same unit:

```
    0.028549     0.000026     0.000271
    0.000026     0.000175     0.000427
    0.000271     0.000427     0.001704
```

Dividing by ne²/mₑ = 0.2818, also in that unit, gives 1/m in 1/mₑ:

```
    0.10131     0.00009     0.00096
    0.00009     0.00062     0.00152
    0.00096     0.00152     0.00605
```

Its principal masses are 9.9 along [1 0 0], over 30 along [−1 0 2] and over 30 along (0.00, 0.97, −0.25). The conductivity mass of grains side by side is their harmonic mean, 27.8 mₑ. The Fermi level lies 0.238 eV from the edge, inside the gap, where one parabolic band of free electrons would hold 2.50×10¹⁵ per cm³. The density-of-states mass is therefore (1.00×10¹⁷/2.50×10¹⁵)^(2/3) = 11.7 mₑ.

With four different tenths of the k-points left out of the fit, though never the two at the edges, the conductivity mass is 28.07, 27.85, 27.78 and 28.15. Its largest change, 0.36 mₑ, is taken as the error from the sampling.

For electrons at 300 K, BoltzTraP2 returned these densities and conductivities, with σ/τ in 10¹⁶ S/(m s):

| Fermi level into the band (eV) | Electrons per cm³ | xx | xy | xz | yy | yz | zz |
| --- | --- | --- | --- | --- | --- | --- | --- |
| −0.290 | 1.16×10¹⁶ | 0.0030 | 0.0001 | 0.0000 | 0.0004 | 0.0000 | 0.0000 |
| −0.270 | 2.51×10¹⁶ | 0.0065 | 0.0001 | 0.0000 | 0.0008 | 0.0000 | 0.0000 |
| −0.250 | 5.44×10¹⁶ | 0.0142 | 0.0003 | 0.0000 | 0.0018 | 0.0000 | 0.0000 |
| −0.230 | 1.18×10¹⁷ | 0.0308 | 0.0007 | 0.0000 | 0.0040 | 0.0000 | 0.0001 |
| −0.210 | 2.55×10¹⁷ | 0.0667 | 0.0014 | 0.0000 | 0.0087 | 0.0000 | 0.0001 |
| −0.190 | 5.53×10¹⁷ | 0.1444 | 0.0031 | 0.0001 | 0.0187 | 0.0000 | 0.0003 |
| −0.170 | 1.20×10¹⁸ | 0.3129 | 0.0067 | 0.0001 | 0.0406 | 0.0001 | 0.0006 |
| −0.150 | 2.60×10¹⁸ | 0.6776 | 0.0146 | 0.0003 | 0.0879 | 0.0002 | 0.0013 |
| −0.130 | 5.62×10¹⁸ | 1.4653 | 0.0314 | 0.0006 | 0.1898 | 0.0004 | 0.0028 |
| −0.110 | 1.21×10¹⁹ | 3.1601 | 0.0676 | 0.0013 | 0.4082 | 0.0008 | 0.0061 |
| −0.090 | 2.60×10¹⁹ | 6.7756 | 0.1439 | 0.0027 | 0.8699 | 0.0018 | 0.0130 |
| −0.070 | 5.53×10¹⁹ | 14.3491 | 0.3002 | 0.0055 | 1.8192 | 0.0036 | 0.0269 |

Between those rows, the 1.0×10¹⁷ electrons per cm³ of a net doping of 10¹⁷ have this σ/τ, in the same unit:

```
    0.026100     0.000562     0.000011
    0.000562     0.003389     0.000007
    0.000011     0.000007     0.000051
```

Dividing by ne²/mₑ = 0.2818, also in that unit, gives 1/m in 1/mₑ:

```
    0.09262     0.00199     0.00004
    0.00199     0.01203     0.00002
    0.00004     0.00002     0.00018
```

Its principal masses are 11 along [1 0 0], over 30 along [−1 2 0] and over 30 along (0.00, 0.00, 1.00). The conductivity mass of grains side by side is their harmonic mean, 28.6 mₑ. The Fermi level lies 0.234 eV from the edge, inside the gap, where one parabolic band of free electrons would hold 2.91×10¹⁵ per cm³. The density-of-states mass is therefore (1.00×10¹⁷/2.91×10¹⁵)^(2/3) = 10.6 mₑ.

With four different tenths of the k-points left out of the fit, though never the two at the edges, the conductivity mass is 28.57, 28.65, 28.58 and 28.63. Its largest change, 0.046 mₑ, is taken as the error from the sampling. BoltzTraP2's four fits and sums, for both carriers, took 11 s on 4 CPUs (AMD EPYC).

Hotter carriers reach further from the edge, where a band is no longer a parabola and other valleys begin:

| Carriers | T (K) | Lightest | Middle | Heaviest | Conductivity mass | Density-of-states mass |
| --- | --- | --- | --- | --- | --- | --- |
| holes | 300 | 9.87 | over 30 | over 30 | 27.8 | 11.7 |
| holes | 600 | 20.3 | over 30 | over 30 | over 30 | 9.21 |
| holes | 900 | over 30 | over 30 | over 30 | over 30 | 7.41 |
| electrons | 300 | 10.8 | over 30 | over 30 | 28.6 | 10.6 |
| electrons | 600 | 16.1 | over 30 | over 30 | over 30 | 7.12 |
| electrons | 900 | 21.7 | over 30 | over 30 | over 30 | 5.50 |

### The undoped crystal

A band holds carriers as N = 2(m kT/2πħ²)^(3/2) levels at its edge would, with m the density-of-states mass above. Heat then excites nᵢ = √(N_c N_v) exp(−E_g/2kT) of each kind. The gap is 2.194 + 2.846 = 5.040 eV, with the correction from the dielectric-dependent hybrid of r²SCAN, and is kept at its value for atoms at rest. Hybrids differ in how much exact exchange they mix in, and so in the gap. In the calculation of this polymorph's optics, HSE06 widens it by 3.155 − 2.199 = 0.956 eV. That would multiply nᵢ at 300 K by exp((2.846 − 0.956) eV/2kT), which is about 7.5×10¹⁵, and shows how uncertain nᵢ is.

| T (K) | N_c (per cm³) | N_v (per cm³) | E_g/2kT | nᵢ (per cm³) | Fermi level above the valence top (eV) |
| --- | --- | --- | --- | --- | --- |
| 300 | 8.61×10²⁰ | 1.00×10²¹ | 97.47 | 4.32×10⁻²² | 2.522 |
| 600 | 1.35×10²¹ | 1.98×10²¹ | 48.74 | 1.11 | 2.530 |
| 900 | 1.68×10²¹ | 2.63×10²¹ | 32.49 | 1.63×10⁷ | 2.537 |

### Limits

A mass's error bar is its largest change when a tenth of the k-points is left out of the fit. That covers the sampling alone, and not the functional or the model. Spin–orbit coupling is left out of F1-1, though heavy elements make up much of a band edge in the run that relaxed the cell, so that side's mass is uncertain. No Boltzmann mobility is given for holes. The holes' conductivity mass is over 3 electron masses, so they would go only about an atomic spacing between collisions, and band transport doesn't describe them. No Boltzmann mobility is given for electrons. The electrons' conductivity mass is over 3 electron masses, so they would go only about an atomic spacing between collisions, and band transport doesn't describe them. Whether the crystal can be doped is a question for its defects.

## Thermoelectric transport in Be6Si2SeCl24 (F1)

The bands are VASP's, in r²SCAN, with a Hubbard U where the polymorph has one.

The values are those of state F1-1, which stands for the polymorph. The bands, and any rates of scattering, are those of the calculation of the carriers.

### From the bands alone

The Seebeck coefficient S is the mean entropy that a carrier takes with it, over its charge. It depends on how the time between collisions changes with energy, and not on its size, so with few carriers, all of one kind, the bands nearly settle it. Rigid bands are filled to each doping. Two simple models show how much it hangs on the scattering: one time for all carriers, and a rate in proportion to the density of states, as sound waves give. σ/τ is the conductivity for each second of that one time. A mean S is tr(σS)/tr σ, in which each direction counts by its conductivity, so off-diagonal terms can put it outside the three entries shown. The second model's rate can turn the sign of S, which is that model's doing and no prediction. Where heat excites about as many carriers as the doping gives, electrons and holes cancel in S, which then hangs on the gap and on the ratio of their times.

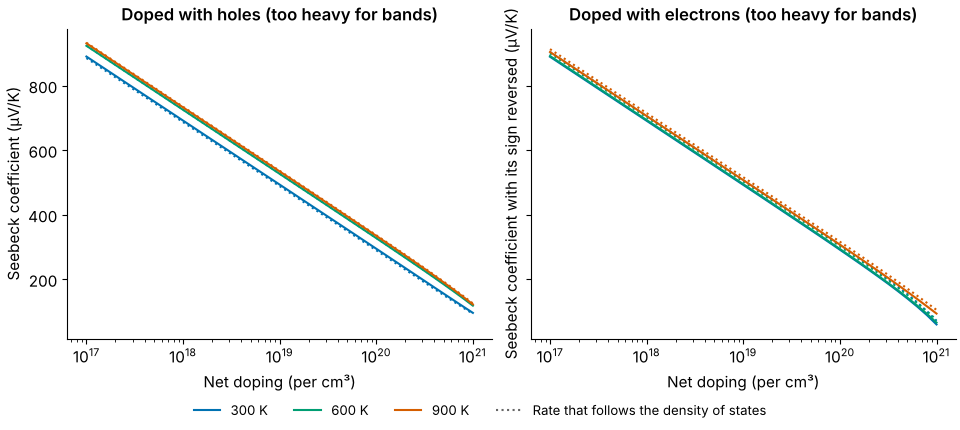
The Seebeck coefficient of Be6Si2SeCl24 (F1) from its bands alone, for grains side by side. Solid lines give every carrier the same time between collisions, and dotted ones a rate of scattering in proportion to the density of states. Where the carriers are too heavy for bands, the values are only formal.

With holes, which are too heavy for band transport, so that these are formal values, BoltzTraP2's sums give the following, with S in μV/K:

| T (K) | Net doping per cm³ | Fermi level into the band (eV) | S xx | S yy | S zz | Mean S | Mean S in the second model | σ/τ (S/(m s)) |
| --- | --- | --- | --- | --- | --- | --- | --- | --- |
| 300 | 10¹⁷ | −0.238 | +886 | +946 | +956 | +890 | +886 | 1.01×10¹⁴ |
| 300 | 3×10¹⁷ | −0.210 | +791 | +851 | +861 | +796 | +791 | 3.04×10¹⁴ |
| 300 | 10¹⁸ | −0.179 | +687 | +747 | +758 | +692 | +687 | 1.01×10¹⁵ |
| 300 | 3×10¹⁸ | −0.150 | +593 | +653 | +663 | +597 | +592 | 3.04×10¹⁵ |
| 300 | 10¹⁹ | −0.119 | +489 | +549 | +559 | +493 | +489 | 1.01×10¹⁶ |
| 300 | 3×10¹⁹ | −0.090 | +394 | +454 | +464 | +399 | +394 | 3.01×10¹⁶ |
| 300 | 10²⁰ | −0.058 | +290 | +348 | +359 | +295 | +290 | 9.72×10¹⁶ |
| 300 | 3×10²⁰ | −0.028 | +194 | +249 | +260 | +199 | +195 | 2.68×10¹⁷ |
| 300 | 10²¹ | +0.011 | +91 | +129 | +137 | +96 | +93 | 6.71×10¹⁷ |
| 600 | 10¹⁷ | −0.512 | +922 | +940 | +941 | +924 | +924 | 5.06×10¹³ |
| 600 | 3×10¹⁷ | −0.455 | +827 | +845 | +846 | +829 | +830 | 1.52×10¹⁴ |
| 600 | 10¹⁸ | −0.393 | +724 | +741 | +742 | +725 | +726 | 5.06×10¹⁴ |
| 600 | 3×10¹⁸ | −0.336 | +629 | +647 | +648 | +631 | +631 | 1.52×10¹⁵ |
| 600 | 10¹⁹ | −0.273 | +525 | +543 | +544 | +527 | +527 | 5.05×10¹⁵ |
| 600 | 3×10¹⁹ | −0.216 | +430 | +448 | +449 | +432 | +433 | 1.51×10¹⁶ |
| 600 | 10²⁰ | −0.153 | +326 | +343 | +344 | +327 | +328 | 4.93×10¹⁶ |
| 600 | 3×10²⁰ | −0.094 | +229 | +244 | +245 | +231 | +232 | 1.41×10¹⁷ |
| 600 | 10²¹ | −0.021 | +117 | +127 | +126 | +118 | +121 | 3.90×10¹⁷ |
| 900 | 10¹⁷ | −0.789 | +930 | +939 | +937 | +931 | +933 | 3.41×10¹³ |
| 900 | 3×10¹⁷ | −0.704 | +836 | +844 | +843 | +837 | +838 | 1.02×10¹⁴ |
| 900 | 10¹⁸ | −0.611 | +732 | +741 | +739 | +733 | +735 | 3.41×10¹⁴ |
| 900 | 3×10¹⁸ | −0.526 | +637 | +646 | +644 | +638 | +640 | 1.02×10¹⁵ |
| 900 | 10¹⁹ | −0.432 | +534 | +542 | +540 | +534 | +536 | 3.40×10¹⁵ |
| 900 | 3×10¹⁹ | −0.347 | +439 | +447 | +445 | +439 | +441 | 1.02×10¹⁶ |
| 900 | 10²⁰ | −0.252 | +334 | +342 | +340 | +335 | +337 | 3.34×10¹⁶ |
| 900 | 3×10²⁰ | −0.163 | +236 | +244 | +242 | +237 | +239 | 9.58×10¹⁶ |
| 900 | 10²¹ | −0.056 | +122 | +127 | +123 | +122 | +125 | 2.71×10¹⁷ |

With four different tenths of the k-points left out of the fit, the mean S at 300 K and 10¹⁹ holes per cm³ is +493.5, +493.4, +493.2 and +494.3.

With electrons, which are too heavy for band transport, so that these are formal values, BoltzTraP2's sums give the following, with S in μV/K:

| T (K) | Net doping per cm³ | Fermi level into the band (eV) | S xx | S yy | S zz | Mean S | Mean S in the second model | σ/τ (S/(m s)) |
| --- | --- | --- | --- | --- | --- | --- | --- | --- |
| 300 | 10¹⁷ | −0.234 | −894 | −855 | −829 | −890 | −904 | 9.85×10¹³ |
| 300 | 3×10¹⁷ | −0.206 | −800 | −760 | −735 | −795 | −810 | 2.95×10¹⁴ |
| 300 | 10¹⁸ | −0.175 | −696 | −656 | −631 | −691 | −706 | 9.85×10¹⁴ |
| 300 | 3×10¹⁸ | −0.146 | −601 | −562 | −536 | −596 | −611 | 2.95×10¹⁵ |
| 300 | 10¹⁹ | −0.115 | −497 | −458 | −432 | −493 | −507 | 9.83×10¹⁵ |
| 300 | 3×10¹⁹ | −0.086 | −402 | −363 | −337 | −397 | −412 | 2.94×10¹⁶ |
| 300 | 10²⁰ | −0.054 | −296 | −257 | −231 | −292 | −306 | 9.67×10¹⁶ |
| 300 | 3×10²⁰ | −0.022 | −195 | −159 | −131 | −191 | −205 | 2.79×10¹⁷ |
| 300 | 10²¹ | +0.026 | −62 | −41 | −13 | −60 | −71 | 7.62×10¹⁷ |
| 600 | 10¹⁷ | −0.492 | −894 | −874 | −880 | −892 | −900 | 6.44×10¹³ |
| 600 | 3×10¹⁷ | −0.435 | −799 | −779 | −786 | −797 | −806 | 1.93×10¹⁴ |
| 600 | 10¹⁸ | −0.373 | −695 | −675 | −682 | −693 | −702 | 6.44×10¹⁴ |
| 600 | 3×10¹⁸ | −0.316 | −601 | −580 | −587 | −599 | −607 | 1.93×10¹⁵ |
| 600 | 10¹⁹ | −0.253 | −497 | −476 | −483 | −495 | −503 | 6.43×10¹⁵ |
| 600 | 3×10¹⁹ | −0.196 | −402 | −381 | −389 | −400 | −408 | 1.92×10¹⁶ |
| 600 | 10²⁰ | −0.132 | −296 | −276 | −285 | −294 | −302 | 6.28×10¹⁶ |
| 600 | 3×10²⁰ | −0.070 | −195 | −175 | −190 | −193 | −201 | 1.78×10¹⁷ |
| 600 | 10²¹ | +0.015 | −67 | −48 | −98 | −66 | −74 | 4.57×10¹⁷ |
| 900 | 10¹⁷ | −0.755 | −907 | −881 | −935 | −904 | −913 | 4.74×10¹³ |
| 900 | 3×10¹⁷ | −0.669 | −812 | −786 | −841 | −810 | −819 | 1.42×10¹⁴ |
| 900 | 10¹⁸ | −0.576 | −708 | −682 | −737 | −706 | −715 | 4.73×10¹⁴ |
| 900 | 3×10¹⁸ | −0.491 | −613 | −588 | −642 | −611 | −620 | 1.42×10¹⁵ |
| 900 | 10¹⁹ | −0.397 | −510 | −484 | −539 | −507 | −516 | 4.72×10¹⁵ |
| 900 | 3×10¹⁹ | −0.311 | −415 | −388 | −444 | −412 | −421 | 1.41×10¹⁶ |
| 900 | 10²⁰ | −0.216 | −309 | −283 | −342 | −307 | −316 | 4.61×10¹⁶ |
| 900 | 3×10²⁰ | −0.124 | −211 | −183 | −251 | −209 | −218 | 1.31×10¹⁷ |
| 900 | 10²¹ | −0.004 | −97 | −56 | −167 | −94 | −105 | 3.43×10¹⁷ |

With four different tenths of the k-points left out of the fit, the mean S at 300 K and 10¹⁹ electrons per cm³ is −492.5, −492.6, −492.5 and −492.5.

### Limits

The error bar on a Seebeck coefficient from the bands alone is its largest change when a tenth of the k-points is left out of the fit. That covers the sampling alone, and not the functional or the model. Spin–orbit coupling is left out of F1-1, though heavy elements make up much of a band edge in the run that relaxed the cell, so that side's mass is uncertain. No power factor is given for holes. The holes' conductivity mass is over 3 electron masses, so they would go only about an atomic spacing between collisions, and band transport doesn't describe them. No power factor is given for electrons. The electrons' conductivity mass is over 3 electron masses, so they would go only about an atomic spacing between collisions, and band transport doesn't describe them. The holes are so heavy that they may hop, and the Seebeck coefficient of a band then doesn't apply. The electrons are so heavy that they may hop, and the Seebeck coefficient of a band then doesn't apply. The bands are taken as rigid, and as they are at 0 K. Whether the crystal can be doped so far, or survives these temperatures, isn't decided here.
